# Simulated properties of Ba4SnW3O14, polymorph S5

The nominal charges in Ba4SnW3O14 are Ba +2, Sn +2, W +6 and O -2. A structure search gave the polymorphs and their orderings their names. “The learned potential” is the interatomic potential of that search. Our DFT code, like VASP, is a plane-wave DFT code. These logs supplement a report on the compound, whose other calculations supply the inputs that aren't derived here.

S5, an ordered state, as relaxed in r²SCAN+rVV10 with no U, in fractional coordinates:
Cm; a 8.517, b 11.575, c 7.174, α 90.0, β 107.3, γ 90.0
Ba 2a 0.957 0.000 0.061
Ba 2a 0.442 0.000 0.019
Ba 4b 0.322 0.740 0.518
Sn 2a 0.572 0.000 0.565
W 2a 0.103 0.000 0.578
W 4b 0.669 0.253 0.975
O 4b 0.720 0.129 0.138
O 4b 0.183 0.129 0.791
O 4b 0.455 0.269 0.955
O 4b 0.267 0.855 0.169
O 4b 0.634 0.856 0.746
O 2a 0.339 0.000 0.605
O 2a 0.912 0.000 0.650
O 4b 0.552 0.382 0.406
Ba has 9 or 10 O at 2.67–3.16 Å; Sn has 3 O at 2.09 Å; W has 5 or 6 O at 1.80–2.09 Å, not counting any longer bonds.
By those neighbours, the Ba polyhedra share corners, edges and faces with one another and form a three-dimensional network; no two Sn share an anion; the W polyhedra share corners with one another and form isolated groups. All the bonds between cations and anions together form a three-dimensional network.

A calculation below may use another cell or other axes, or relax the structure again.

## Charges and bonding of Ba4SnW3O14 in polymorph S5

It is one ordered structure, in space group Cm.

Bader's analysis divides space at the surfaces across which the electron density has no gradient, so that each nucleus has a basin. The basins were found in the density of all electrons, rebuilt from the projector-augmented waves, with the weights of Yu and Trinkle in critic2. The smooth valence density was then added up in them, since a grid can't resolve the cusps at the nuclei.

The cell has 22 atoms, and these vectors in Å, which fix the axes x, y and z and all fractional coordinates: a₁ = (-2.1322, 0.0000, 6.8497); a₂ = (4.2587, -5.7874, 0.0011); a₃ = (4.2587, 5.7874, 0.0011). The density is that of r²SCAN+rVV10 in VASP at 600 eV, on a 4×4×4 mesh of k-points, and is tabulated on a grid of 108×108×108 points.

```
       N       E                     dE             d eps       ncg     rms          rms(c)
DAV:   1    -0.434929354027E+03   -0.43493E+03   -0.65521E+00  9212   0.167E+01    0.750E+01
DAV:   2    -0.434736101356E+03    0.19325E+00   -0.75138E-01  9998   0.714E+00    0.412E+01
DAV:   3    -0.434753087598E+03   -0.16986E-01   -0.19832E-01  9694   0.454E+00    0.753E+00
DAV:   4    -0.434743866418E+03    0.92212E-02   -0.39631E-02  9542   0.212E+00    0.115E+00
DAV:   5    -0.434744743988E+03   -0.87757E-03   -0.20518E-02  9282   0.812E-01    0.454E-01
DAV:   6    -0.434744360806E+03    0.38318E-03   -0.31281E-03  9574   0.605E-01    0.197E-01
DAV:   7    -0.434744386749E+03   -0.25943E-04   -0.71910E-04  9278   0.177E-01    0.677E-02
DAV:   8    -0.434744335910E+03    0.50839E-04   -0.25381E-04  8960   0.167E-01    0.200E-02
DAV:   9    -0.434744330715E+03    0.51948E-05   -0.45945E-05  6702   0.538E-02
   1 F= -.43474433E+03 E0= -.43474433E+03  d E =-.467920E-22
```

This is critic2's table, with the atoms in order of atomic number. Volumes are in bohr³, each of 0.14818 Å³. The last column has the valence electrons in each basin, and the columns cp, ncp and mult, which label the sites, aren't used. Nor are Pop and Lap, the sums of the whole density and its Laplacian, which the cusps spoil.

```
* Integrated atomic properties
# Integrable properties 1 to 4
# Id   cp   ncp   Name  Z   mult     Volume            Pop             Lap          electrons
  1    1    1      O    8   --   9.86281617E+01  9.18678692E+00 -6.81822685E-01  7.16319183E+00
  2    2    2      O    8   --   8.25755578E+01  9.23793000E+00 -3.12878420E+00  7.26302123E+00
  3    3    1      O    8   --   9.86281617E+01  9.18678692E+00 -6.81822685E-01  7.16319183E+00
  4    4    2      O    8   --   8.25755578E+01  9.23793000E+00 -3.12878420E+00  7.26302123E+00
  5    5    3      O    8   --   9.12566430E+01  9.23219325E+00 -1.03052957E-01  7.13672422E+00
  6    6    3      O    8   --   9.12566430E+01  9.23219325E+00 -1.03052957E-01  7.13672422E+00
  7    7    4      O    8   --   1.00499298E+02  9.13574937E+00  1.28861032E+00  7.14369144E+00
  8    8    5      O    8   --   9.51126519E+01  9.32203592E+00 -6.69732528E+00  7.31761003E+00
  9    9    4      O    8   --   1.00499298E+02  9.13574937E+00  1.28861032E+00  7.14369144E+00
  10   10   5      O    8   --   9.51126519E+01  9.32203592E+00 -6.69732528E+00  7.31761003E+00
  11   11   6      O    8   --   9.18262150E+01  9.26113460E+00  9.05130575E-01  7.28763579E+00
  12   12   7      O    8   --   9.74711140E+01  9.15219972E+00  4.84338636E-01  7.17824360E+00
  13   13   8      O    8   --   9.40948551E+01  9.13144042E+00  3.13878237E+00  7.13942137E+00
  14   14   8      O    8   --   9.40948551E+01  9.13144042E+00  3.13878237E+00  7.13942137E+00
  15   15   9      Sn   50  --   1.57279864E+02  5.74551617E+01 -1.20874027E+01  1.26469993E+01
  16   16   10     Ba   56  --   1.51057562E+02  5.21873607E+01 -2.52306000E+00  8.35602663E+00
  17   17   11     Ba   56  --   1.52457578E+02  5.35075971E+01  7.34179816E-01  8.38924416E+00
  18   18   12     Ba   56  --   1.58568506E+02  5.71359433E+01  1.19283606E+01  8.37309135E+00
  19   19   12     Ba   56  --   1.58568506E+02  5.71359433E+01  1.19283606E+01  8.37309135E+00
  20   20   13     W    74  --   6.09486133E+01  7.00835323E+01  3.70868735E-02  1.09995715E+01
  21   21   14     W    74  --   6.31092351E+01  6.75452063E+01  4.80095253E-01  1.10343886E+01
  22   22   14     W    74  --   6.31092351E+01  6.75452063E+01  4.80095253E-01  1.10343886E+01
------------------------------------------------------------------------------------------------
  Sum                            2.27873076E+03  6.11501557E+02 -1.28891342E-11  1.80000001E+02
```

critic2 took 4.3 s, reading the grids included, with 16 threads (Intel(R) Xeon(R) Processor).

The basins hold 180.000 of the cell's 180 valence electrons, and fill 337.67 of its 337.67 Å³. An atom's charge is the valence count that the calculation gives it, less the electrons N in its basin. Its radius is that of a sphere of the basin's volume.

| Site | Atoms | Fractional position | Valence | N | Charge (e) | Volume (Å³) | Radius (Å) |
| --- | --- | --- | --- | --- | --- | --- | --- |
| Ba1 | 1 | 0.061 0.957 0.957 | 10 | 8.356 | +1.644 | 22.38 | 1.75 |
| Ba2 | 1 | 0.019 0.442 0.442 | 10 | 8.389 | +1.611 | 22.59 | 1.75 |
| Ba3 | 2 | 0.518 0.582 0.062 | 10 | 8.373 | +1.627 | 23.50 | 1.78 |
| Sn | 1 | 0.565 0.572 0.572 | 14 | 12.647 | +1.353 | 23.31 | 1.77 |
| W1 | 1 | 0.578 0.103 0.103 | 14 | 11.000 | +3.000 | 9.03 | 1.29 |
| W2 | 2 | 0.975 0.416 0.923 | 14 | 11.034 | +2.966 | 9.35 | 1.31 |
| O1 | 2 | 0.138 0.591 0.848 | 6 | 7.163 | -1.163 | 14.62 | 1.52 |
| O2 | 2 | 0.791 0.054 0.311 | 6 | 7.263 | -1.263 | 12.24 | 1.43 |
| O3 | 2 | 0.955 0.185 0.724 | 6 | 7.137 | -1.137 | 13.52 | 1.48 |
| O4 | 2 | 0.169 0.413 0.122 | 6 | 7.144 | -1.144 | 14.89 | 1.53 |
| O5 | 2 | 0.746 0.778 0.489 | 6 | 7.318 | -1.318 | 14.09 | 1.50 |
| O6 | 1 | 0.605 0.339 0.339 | 6 | 7.288 | -1.288 | 13.61 | 1.48 |
| O7 | 1 | 0.650 0.912 0.912 | 6 | 7.178 | -1.178 | 14.44 | 1.51 |
| O8 | 2 | 0.406 0.170 0.934 | 6 | 7.139 | -1.139 | 13.94 | 1.49 |

For an error bar the charges were found again in r²SCAN with lighter settings: 500 eV, a 2×2×2 mesh, a grid of 90×90×90 points and no rVV10.

```
* Integrated atomic properties
# Integrable properties 1 to 4
# Id   cp   ncp   Name  Z   mult     Volume            Pop             Lap          electrons
  1    1    1      O    8   --   9.85086546E+01  9.13841058E+00  1.78045665E+00  7.16097934E+00
  2    2    2      O    8   --   8.25645298E+01  9.38826446E+00 -7.72149374E-01  7.26339046E+00
  3    3    1      O    8   --   9.85086546E+01  9.13841058E+00  1.78045665E+00  7.16097934E+00
  4    4    2      O    8   --   8.25645298E+01  9.38826446E+00 -7.72149374E-01  7.26339046E+00
  5    5    3      O    8   --   9.12066735E+01  9.16552513E+00  9.93931248E-01  7.13411037E+00
  6    6    3      O    8   --   9.12066735E+01  9.16552513E+00  9.93931248E-01  7.13411037E+00
  7    7    4      O    8   --   1.00498736E+02  9.30943135E+00  2.13812890E-01  7.14225002E+00
  8    8    5      O    8   --   9.51110609E+01  9.58451230E+00  1.03882404E+00  7.31851611E+00
  9    9    4      O    8   --   1.00498736E+02  9.30943135E+00  2.13812891E-01  7.14225002E+00
  10   10   5      O    8   --   9.51110609E+01  9.58451230E+00  1.03882404E+00  7.31851611E+00
  11   11   6      O    8   --   9.17645361E+01  9.21512808E+00  5.95673927E+00  7.28767326E+00
  12   12   7      O    8   --   9.74145620E+01  9.17370563E+00 -4.13287688E-01  7.17640125E+00
  13   13   8      O    8   --   9.40047731E+01  9.10068545E+00 -9.06449152E+00  7.13719585E+00
  14   14   8      O    8   --   9.40047731E+01  9.10068545E+00 -9.06449152E+00  7.13719585E+00
  15   15   9      Sn   50  --   1.57245246E+02  4.64677727E+01  5.61156521E-01  1.26471352E+01
  16   16   10     Ba   56  --   1.51033072E+02  5.30564912E+01  1.60096994E+00  8.35470643E+00
  17   17   11     Ba   56  --   1.52459648E+02  5.38731016E+01 -7.47632411E+00  8.38789746E+00
  18   18   12     Ba   56  --   1.58609934E+02  5.06901194E+01  5.66971602E+00  8.37135852E+00
  19   19   12     Ba   56  --   1.58609934E+02  5.06901194E+01  5.66971602E+00  8.37135852E+00
  20   20   13     W    74  --   6.11174559E+01  7.85802194E+01 -1.71307757E+00  1.10056031E+01
  21   21   14     W    74  --   6.33437593E+01  6.67950600E+01  8.81811862E-01  1.10424964E+01
  22   22   14     W    74  --   6.33437593E+01  6.67950600E+01  8.81811862E-01  1.10424964E+01
------------------------------------------------------------------------------------------------
  Sum                            2.27873076E+03  5.96710436E+02  5.07682785E-12  1.80000011E+02
```

critic2 took 1.1 s, reading the grids included, with 16 threads (AMD EPYC).

Then they were found with those settings in the hybrid HSE06.

```
       N       E                     dE             d eps       ncg     rms          rms(c)
DAV:   1    -0.223349411456E+03   -0.22335E+03   -0.60152E+00  1976   0.129E+01    0.932E+01
DAV:   2    -0.223382244915E+03   -0.32833E-01   -0.40538E-01  2536   0.478E+00    0.101E+02
DAV:   3    -0.223360356000E+03    0.21889E-01   -0.46859E-02  2464   0.125E+00    0.850E+01
DAV:   4    -0.223356395532E+03    0.39605E-02   -0.15852E-02  2448   0.620E-01    0.664E+01
DAV:   5    -0.223355247212E+03    0.11483E-02   -0.36505E-03  1912   0.372E-01    0.499E+01
DAV:   6    -0.223354754063E+03    0.49315E-03   -0.10918E-03  1152   0.282E-01    0.374E+01
DAV:   7    -0.223354670125E+03    0.83938E-04   -0.12755E-03  1208   0.350E-01    0.280E+01
DAV:   8    -0.223354755953E+03   -0.85827E-04   -0.13062E-03  1168   0.308E-01    0.210E+01
DAV:   9    -0.223354796747E+03   -0.40794E-04   -0.42649E-04  1008   0.269E-01    0.157E+01
DAV:  10    -0.223354833911E+03   -0.37164E-04   -0.26202E-04   960   0.263E-01    0.118E+01
DAV:  11    -0.223354880346E+03   -0.46435E-04   -0.29633E-04   968   0.242E-01    0.890E+00
DAV:  12    -0.223354919707E+03   -0.39360E-04   -0.21681E-04   928   0.235E-01    0.670E+00
DAV:  13    -0.223354955724E+03   -0.36017E-04   -0.20247E-04   912   0.227E-01    0.505E+00
DAV:  14    -0.223354986734E+03   -0.31011E-04   -0.17116E-04   896   0.213E-01
   1 F= -.22335499E+03 E0= -.22335499E+03  d E =-.277785E-56
```

```
* Integrated atomic properties
# Integrable properties 1 to 4
# Id   cp   ncp   Name  Z   mult     Volume            Pop             Lap          electrons
  1    1    1      O    8   --   9.88072847E+01  9.15588133E+00  1.51534128E+00  7.17823610E+00
  2    2    2      O    8   --   8.27503647E+01  9.40773789E+00 -7.58310317E-01  7.28256195E+00
  3    3    1      O    8   --   9.88074026E+01  9.15588414E+00  1.51533583E+00  7.17823811E+00
  4    4    2      O    8   --   8.27503378E+01  9.40773952E+00 -7.58315494E-01  7.28256250E+00
  5    5    3      O    8   --   9.13990645E+01  9.18159731E+00  8.04212699E-01  7.14995869E+00
  6    6    3      O    8   --   9.13989900E+01  9.18159748E+00  8.04341632E-01  7.14995863E+00
  7    7    4      O    8   --   1.00874090E+02  9.32753657E+00  7.46865602E-03  7.16018893E+00
  8    8    5      O    8   --   9.55025820E+01  9.60195675E+00  1.11994317E+00  7.33599486E+00
  9    9    4      O    8   --   1.00874135E+02  9.32753964E+00  7.43018778E-03  7.16019132E+00
  10   10   5      O    8   --   9.55025331E+01  9.60195438E+00  1.11987130E+00  7.33599351E+00
  11   11   6      O    8   --   9.20736898E+01  9.23238513E+00  5.54531099E+00  7.30476773E+00
  12   12   7      O    8   --   9.77927182E+01  9.19321520E+00  1.88281082E-01  7.19561900E+00
  13   13   8      O    8   --   9.42962077E+01  9.11865424E+00 -9.00225977E+00  7.15489618E+00
  14   14   8      O    8   --   9.42962826E+01  9.11865605E+00 -9.00223724E+00  7.15489888E+00
  15   15   9      Sn   50  --   1.56809095E+02  4.64459875E+01  4.32755944E-01  1.26261081E+01
  16   16   10     Ba   56  --   1.50316981E+02  5.30419490E+01  1.60688086E+00  8.34064881E+00
  17   17   11     Ba   56  --   1.51693869E+02  5.38587246E+01 -7.77215883E+00  8.37390615E+00
  18   18   12     Ba   56  --   1.57862075E+02  5.06742841E+01  6.61176150E+00  8.35601044E+00
  19   19   12     Ba   56  --   1.57862051E+02  5.06742830E+01  6.61177169E+00  8.35600570E+00
  20   20   13     W    74  --   6.08749552E+01  7.85247368E+01 -2.25377519E+00  1.09501725E+01
  21   21   14     W    74  --   6.30931076E+01  6.67389627E+01  8.28147549E-01  1.09865502E+01
  22   22   14     W    74  --   6.30929470E+01  6.67389626E+01  8.28202467E-01  1.09865425E+01
------------------------------------------------------------------------------------------------
  Sum                            2.27873076E+03  5.96710226E+02  4.49318360E-12  1.80000011E+02
```

The error bar is the root of the sum of the squares of the two changes in each element's mean. It covers the settings and the choice between these two functionals, and not the choice of how to divide space.

| Element | First run (e) | Lighter settings (e) | HSE06 (e) | ± |
| --- | --- | --- | --- | --- |
| Ba | +1.627 | +1.629 | +1.643 | 0.015 |
| Sn | +1.353 | +1.353 | +1.374 | 0.021 |
| W | +2.977 | +2.970 | +3.026 | 0.056 |
| O | -1.200 | -1.198 | -1.216 | 0.018 |

Hirshfeld's rule divides space otherwise. It shares the density at each point among the atoms in proportion to their free, neutral densities, and usually gives smaller charges. Here it was applied to the smooth valence density of the first run.

```
* Integrated atomic properties
# Integrable properties 1 to 4
# Id   cp   ncp   Name  Z   mult     Volume            Pop             Lap          electrons
  1    1    1      O    8   --   6.03083314E+01  8.34149465E+00 -2.34187941E+00  6.31004720E+00
  2    2    2      O    8   --   5.16265185E+01  8.27895224E+00 -2.65829837E+00  6.29701652E+00
  3    3    1      O    8   --   6.03083314E+01  8.34149465E+00 -2.34187941E+00  6.31004720E+00
  4    4    2      O    8   --   5.16265185E+01  8.27895224E+00 -2.65829837E+00  6.29701652E+00
  5    5    3      O    8   --   5.61316658E+01  8.34434539E+00 -2.47131281E+00  6.24010566E+00
  6    6    3      O    8   --   5.61316658E+01  8.34434539E+00 -2.47131281E+00  6.24010566E+00
  7    7    4      O    8   --   6.09761361E+01  8.29922936E+00 -2.31982178E+00  6.29922929E+00
  8    8    5      O    8   --   5.57319428E+01  8.33032330E+00 -2.67791013E+00  6.32068296E+00
  9    9    4      O    8   --   6.09761361E+01  8.29922936E+00 -2.31982178E+00  6.29922929E+00
  10   10   5      O    8   --   5.57319428E+01  8.33032330E+00 -2.67791013E+00  6.32068296E+00
  11   11   6      O    8   --   5.49757053E+01  8.29486261E+00 -2.63361459E+00  6.31525422E+00
  12   12   7      O    8   --   5.94886134E+01  8.28140835E+00 -2.40809664E+00  6.30038475E+00
  13   13   8      O    8   --   5.88135567E+01  8.29573281E+00 -2.33432128E+00  6.29545271E+00
  14   14   8      O    8   --   5.88135567E+01  8.29573281E+00 -2.33432128E+00  6.29545271E+00
  15   15   9      Sn   50  --   1.78433397E+02  5.82881231E+01  2.15439655E+00  1.34963794E+01
  16   16   10     Ba   56  --   2.18222720E+02  5.34649717E+01  4.59951542E+00  9.62092539E+00
  17   17   11     Ba   56  --   2.23630310E+02  5.47745123E+01  4.38957621E+00  9.64281084E+00
  18   18   12     Ba   56  --   2.28151633E+02  5.83685864E+01  4.28556683E+00  9.59271771E+00
  19   19   12     Ba   56  --   2.28151633E+02  5.83685864E+01  4.28556683E+00  9.59271771E+00
  20   20   13     W    74  --   1.30493925E+02  7.23536966E+01  5.06347961E+00  1.33160505E+01
  21   21   14     W    74  --   1.35003262E+02  6.97633272E+01  4.93534868E+00  1.32988460E+01
  22   22   14     W    74  --   1.35003262E+02  6.97633272E+01  4.93534868E+00  1.32988460E+01
------------------------------------------------------------------------------------------------
  Sum                            2.27873076E+03  6.11501557E+02 -8.81373197E-10  1.80000001E+02
```

critic2 took 11.3 s, reading the grids included, with 16 threads (Intel(R) Xeon(R) Processor).

| Element | Valence | Mean N | Hirshfeld charge (e) | Bader charge (e) |
| --- | --- | --- | --- | --- |
| Ba | 10 | 9.612 | +0.388 | +1.627 |
| Sn | 14 | 13.496 | +0.504 | +1.353 |
| W | 14 | 13.305 | +0.695 | +2.977 |
| O | 6 | 6.296 | -0.296 | -1.200 |

The nominal charges are oxidation states that were assumed with the composition, and not calculated, so they need not be this structure's. Against them the mean Bader charges are Ba +1.63 for +2 (81%), Sn +1.35 for +2 (68%), W +2.98 for +6 (50%) and O -1.20 for -2 (60%).

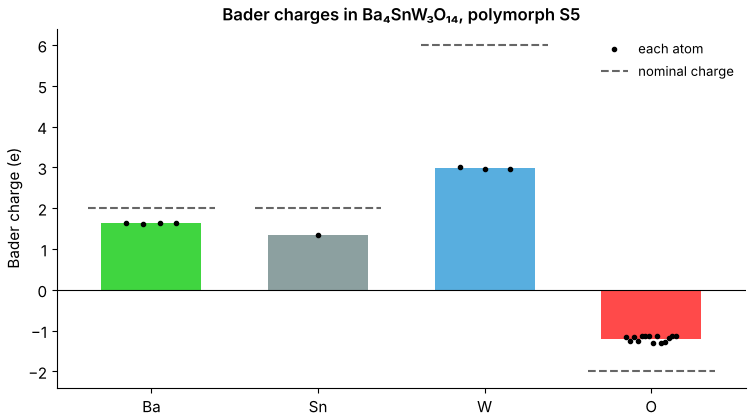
The Bader charge of each atom (dots) and each element's mean (bars), with the assumed nominal charges (dashed).

Neighbours are pairs with no third atom in the sphere that they span, and within 1.2 times either atom's nearest distance, with each distance scaled by the two covalent radii. A contact with under a fifth of the density of the densest one between the same elements is left out, as is one whose line dips twice. Along each pair's straight line the density of all electrons was interpolated, and its least value found. That lies close to the bond critical point of an unbent bond. It is low where closed shells touch, and higher where electrons are shared. Its place divides the distance into two radii.

| Pair | Distance (Å) | In the cell | Least density (e/Å³) | First radius (Å) | Second radius (Å) |
| --- | --- | --- | --- | --- | --- |
| W2–O3 | 1.802 | 2 | 1.432 | 0.96 | 0.85 |
| W1–O8 | 1.811 | 2 | 1.413 | 0.96 | 0.85 |
| W2–O4 | 1.819 | 2 | 1.396 | 0.96 | 0.85 |
| W2–O1 | 1.822 | 2 | 1.378 | 0.97 | 0.86 |
| W1–O7 | 1.841 | 1 | 1.315 | 0.98 | 0.87 |
| W2–O2 | 1.930 | 2 | 1.024 | 1.02 | 0.91 |
| W1–O6 | 1.969 | 1 | 0.929 | 1.04 | 0.93 |
| W2–O5 | 2.022 | 2 | 0.816 | 1.07 | 0.95 |
| W1–O2 | 2.095 | 2 | 0.672 | 1.09 | 1.01 |
| Sn–O5 | 2.085 | 2 | 0.620 | 1.06 | 1.02 |
| Sn–O6 | 2.088 | 1 | 0.610 | 1.06 | 1.02 |
| Ba2–O4 | 2.673 | 2 | 0.224 | 1.44 | 1.23 |
| Ba1–O1 | 2.691 | 2 | 0.212 | 1.45 | 1.24 |
| Ba2–O1 | 2.711 | 2 | 0.208 | 1.46 | 1.25 |
| Ba3–O8 | 2.723 | 2 | 0.202 | 1.47 | 1.25 |
| Ba1–O8 | 2.729 | 2 | 0.198 | 1.47 | 1.26 |
| Ba3–O8 | 2.742 | 2 | 0.192 | 1.48 | 1.26 |
| Ba3–O4 | 2.746 | 2 | 0.191 | 1.48 | 1.26 |
| Ba2–O2 | 2.762 | 2 | 0.190 | 1.49 | 1.27 |
| Ba1–O3 | 2.776 | 2 | 0.180 | 1.50 | 1.28 |
| Ba2–O6 | 2.837 | 1 | 0.164 | 1.53 | 1.31 |
| Ba3–O5 | 2.839 | 2 | 0.164 | 1.53 | 1.31 |
| Ba1–O7 | 2.859 | 1 | 0.150 | 1.54 | 1.32 |
| Ba3–O1 | 2.909 | 2 | 0.134 | 1.57 | 1.34 |
| Ba3–O7 | 2.967 | 2 | 0.125 | 1.60 | 1.36 |
| Ba3–O5 | 2.988 | 2 | 0.125 | 1.61 | 1.37 |
| Ba3–O2 | 2.989 | 2 | 0.117 | 1.61 | 1.37 |
| Ba3–O3 | 3.005 | 2 | 0.110 | 1.62 | 1.38 |
| Ba1–O4 | 3.034 | 2 | 0.109 | 1.64 | 1.40 |
| Ba3–O6 | 3.063 | 2 | 0.106 | 1.65 | 1.41 |
| Ba2–O3 | 3.156 | 2 | 0.084 | 1.70 | 1.45 |
| Ba3–Sn | 3.642 | 2 | 0.063 | 1.82 | 1.82 |
| Ba2–Sn | 3.739 | 1 | 0.073 | 1.79 | 1.94 |

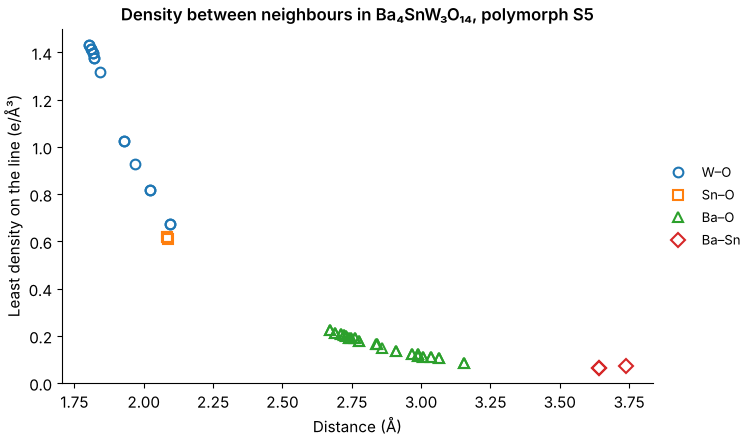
The least electron density on the straight line between each pair of neighbours, against their distance.

This is the density in e/Å³ along the densest contact of each pair of elements, against the share of the way from the first atom to the second.

| Share | W–O, 1.80 Å | Sn–O, 2.09 Å | Ba–O, 2.67 Å | Ba–Sn, 3.74 Å |
| --- | --- | --- | --- | --- |
| 0.15 | 136 | 31.7 | 26.8 | 6.05 |
| 0.20 | 41.3 | 20.6 | 7.57 | 2.09 |
| 0.25 | 16.2 | 10.8 | 2.92 | 1.08 |
| 0.30 | 8.4 | 5.02 | 1.67 | 0.528 |
| 0.35 | 4.81 | 2.33 | 1.04 | 0.245 |
| 0.40 | 2.89 | 1.2 | 0.63 | 0.12 |
| 0.45 | 1.91 | 0.753 | 0.382 | 0.0776 |
| 0.50 | 1.5 | 0.624 | 0.256 | 0.0763 |
| 0.55 | 1.45 | 0.663 | 0.224 | 0.101 |
| 0.60 | 1.67 | 0.838 | 0.275 | 0.152 |
| 0.65 | 2.13 | 1.19 | 0.424 | 0.239 |
| 0.70 | 2.86 | 1.79 | 0.741 | 0.397 |
| 0.75 | 3.92 | 2.74 | 1.38 | 0.767 |
| 0.80 | 5.29 | 4.14 | 2.56 | 2.11 |
| 0.85 | 7.12 | 5.95 | 4.57 | 8.04 |

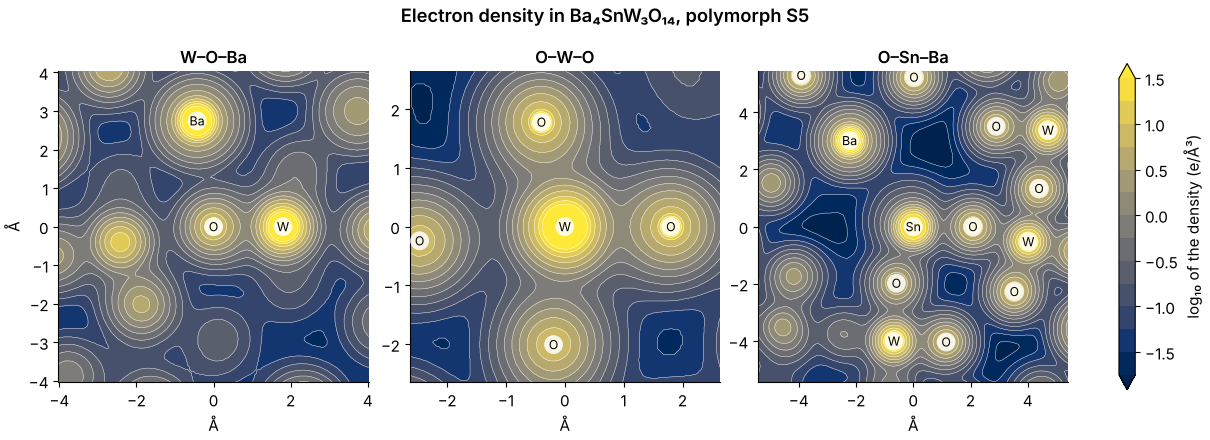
The density of all electrons in planes through W–O–Ba, O–W–O and O–Sn–Ba, with contours a quarter of a decade apart. Atoms within 0.35 Å of a plane are labelled.

The electron localisation function, ELF, is near 1 where electrons pair, 0.5 in a uniform gas, and near 0 between closed shells. It was found from the smooth valence orbitals on a grid of 48×48×48 points, so it is only qualitative near a nucleus, and means nothing inside the cores. These are its values along the same lines.

| Share | W–O | Sn–O | Ba–O | Ba–Sn |
| --- | --- | --- | --- | --- |
| 0.25 | 0.84 | 0.04 | 0.87 | 0.91 |
| 0.30 | 0.80 | 0.10 | 0.89 | 0.84 |
| 0.35 | 0.69 | 0.18 | 0.87 | 0.60 |
| 0.40 | 0.50 | 0.22 | 0.75 | 0.19 |
| 0.45 | 0.34 | 0.23 | 0.44 | 0.06 |
| 0.50 | 0.30 | 0.24 | 0.16 | 0.14 |
| 0.55 | 0.41 | 0.36 | 0.10 | 0.53 |
| 0.60 | 0.61 | 0.58 | 0.22 | 0.80 |
| 0.65 | 0.75 | 0.75 | 0.53 | 0.74 |
| 0.70 | 0.79 | 0.81 | 0.76 | 0.56 |
| 0.75 | 0.76 | 0.81 | 0.84 | 0.47 |

| Pair | Mean ELF where the density is least |
| --- | --- |
| W–O | 0.31 |
| Sn–O | 0.25 |
| Ba–O | 0.07 |
| Ba–Sn | 0.05 |

Its maxima above 0.6 that lie over 0.45 Å from every nucleus mark bonding pairs, lone pairs, or the closed outer shell of an anion or a cation. One this close to a heavy atom can lie inside its core. In a void with almost no density the function is unreliable. Those over 0.5 Å beyond the nearest atom's covalent radius aren't listed. This is the highest beside each site.

| Nearest site | ELF | Fractional position | Distance (Å) | Next nearest | Its distance (Å) |
| --- | --- | --- | --- | --- | --- |
| Ba2 | 0.92 | 0.979 0.354 0.333 | 0.81 | O2 | 2.12 |
| Ba1 | 0.91 | 0.979 0.854 0.875 | 0.84 | O1 | 2.35 |
| Ba3 | 0.91 | 0.604 0.083 0.688 | 0.85 | O7 | 2.32 |
| O1 | 0.88 | 0.167 0.833 0.667 | 0.59 | Ba1 | 2.32 |
| W2 | 0.87 | 0.979 0.479 0.979 | 0.50 | O4 | 1.78 |
| O8 | 0.87 | 0.354 0.208 0.896 | 0.57 | W1 | 2.37 |
| O7 | 0.87 | 0.708 0.875 0.875 | 0.60 | W1 | 2.39 |
| O4 | 0.87 | 0.188 0.417 0.208 | 0.60 | Ba2 | 2.22 |
| W1 | 0.87 | 0.625 0.083 0.146 | 0.48 | O2 | 1.62 |
| O3 | 0.86 | 0.958 0.646 0.125 | 0.61 | W2 | 1.89 |
| O5 | 0.86 | 0.688 0.833 0.500 | 0.63 | Sn | 2.17 |
| O6 | 0.86 | 0.688 0.375 0.375 | 0.58 | Sn | 2.12 |
| Sn | 0.85 | 0.375 0.625 0.604 | 1.51 | Ba2 | 2.54 |
| O2 | 0.85 | 0.729 0.083 0.354 | 0.62 | W1 | 1.99 |

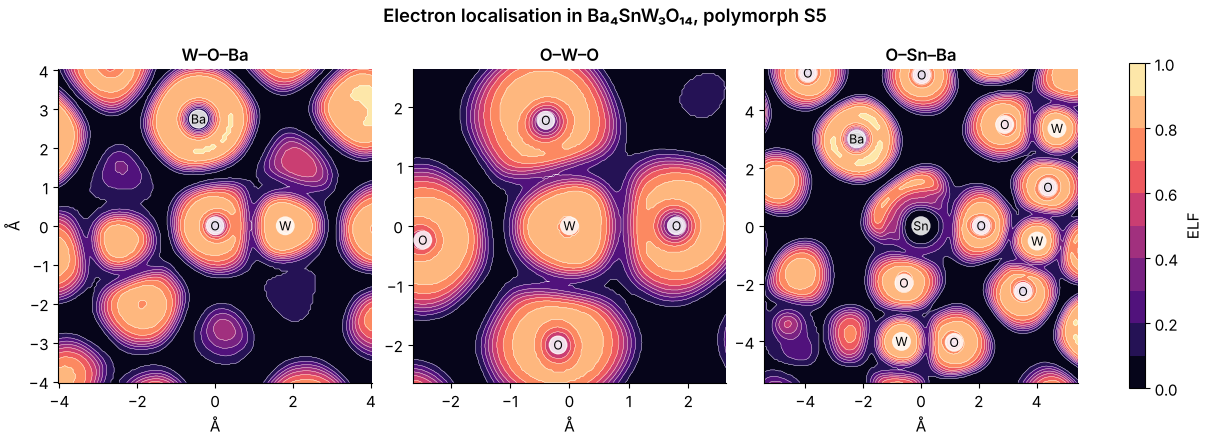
The electron localisation function of the valence electrons in planes through W–O–Ba, O–W–O and O–Sn–Ba. Atoms within 0.35 Å of a plane are labelled, and values inside their cores mean nothing. Any specks or ragged edges where the density is low are numerical noise.

VASP averages an electron's electrostatic energy in the smooth density over a small sphere round each nucleus. Between atoms of one element, a lower energy tends to bind the core electrons more tightly. It isn't a core level, which also feels exchange and correlation, and the true shape of the atom's own shells inside its sphere. So calculated core levels can split by more or less. These are VASP's values in eV, with the atoms in order of atomic number.

```
 average (electrostatic) potential at core
       1-118.2565       2-118.2098       3-118.2565       4-118.2098       5-119.1405
       6-119.1405       7-118.3622       8-118.2822       9-118.3622      10-118.2822
      11-118.0953      12-118.1825      13-118.4594      14-118.4594      15 -80.1245
      16 -85.7148      17 -85.6927      18 -86.1622      19 -86.1622      20-100.0371
      21-100.1767      22-100.1767
```

| Site | Energy at the core (eV) | Below the element's mean (eV) | Madelung potential of the Bader charges (V) | Of the nominal charges (V) |
| --- | --- | --- | --- | --- |
| Ba1 | -85.715 | -0.22 | -15.08 | -20.17 |
| Ba2 | -85.693 | -0.24 | -14.31 | -18.88 |
| Ba3 | -86.162 | +0.23 | -14.29 | -19.20 |
| Sn | -80.124 | 0.00 | -15.02 | -23.79 |
| W1 | -100.037 | -0.09 | -32.76 | -60.73 |
| W2 | -100.177 | +0.05 | -32.03 | -59.93 |
| O1 | -118.257 | -0.15 | +13.39 | +23.55 |
| O2 | -118.210 | -0.20 | +15.18 | +28.70 |
| O3 | -119.141 | +0.73 | +13.99 | +27.58 |
| O4 | -118.362 | -0.04 | +13.33 | +24.05 |
| O5 | -118.282 | -0.12 | +13.71 | +22.46 |
| O6 | -118.095 | -0.31 | +13.29 | +22.37 |
| O7 | -118.183 | -0.22 | +13.35 | +24.17 |
| O8 | -118.459 | +0.05 | +13.23 | +23.73 |

The Madelung potentials are Ewald sums over point charges at the other nuclei. A higher one binds electrons more tightly, but it leaves out the atom's own charge and the shapes of its neighbours, so it need not follow small shifts. Their energy, E = ½ Σ qV, is -14.41 eV per atom with the Bader charges and -44.99 with the nominal ones.

## Thermal expansion and heat capacity of polymorph S5

The phonons here are calculated in the learned interatomic potential that was used for the structure search.

A harmonic crystal doesn't expand. A real one does because its frequencies change with strain, so that straining it can lower the phonons' free energy at the cost of some elastic energy. Two routes are taken. The first expands to first order about the static structure, which gives every direction. The second finds the least of the free energy over several volumes, which also gives the bulk modulus against temperature, but it keeps the static shape of the cell at each volume. Neither includes the change of frequency that the phonons' own amplitudes bring.

### Polymorph S5

The structure (Cm, 22 atoms) was taken from DFT and relaxed again in the learned potential, since phonons need a structure at rest in the forces that are used. Its volume went from 15.349 to 15.256 Å³ per atom, a change of −0.6%, and the furthest that an atom moved within the cell was 0.032 Å. The conventional cell is then a = 8.515, b = 11.552 and c = 7.151 Å, with α = 90.0°, β = 107.4° and γ = 90.0°.

The force constants come from moving each of the 22 atoms of the primitive cell by ±0.02 Å along three axes, in a supercell of 2926 atoms whose shortest repeat is 37.0 Å. On a mesh of 8×10×10 wave vectors, which avoids Γ, the frequencies reach 27.24 THz and average 9.80 THz. The lowest is 0.25 THz, so none is imaginary.

The mesh's modes are spread as follows, per atom of the crystal. Each mode is divided among the elements by their shares of its kinetic energy.

| Frequency (THz) | All | O | Sn | Ba | W |
| --- | --- | --- | --- | --- | --- |
| 0.00 to 0.91 | 0.0127 | 0.0021 | 0.0010 | 0.0049 | 0.0048 |
| 0.91 to 1.82 | 0.1476 | 0.0273 | 0.0073 | 0.0627 | 0.0503 |
| 1.82 to 2.72 | 0.3011 | 0.0397 | 0.0137 | 0.1886 | 0.0591 |
| 2.72 to 3.63 | 0.3095 | 0.0525 | 0.0226 | 0.1610 | 0.0734 |
| 3.63 to 4.54 | 0.2002 | 0.0588 | 0.0195 | 0.0747 | 0.0471 |
| 4.54 to 5.45 | 0.1698 | 0.0604 | 0.0324 | 0.0315 | 0.0455 |
| 5.45 to 6.36 | 0.1419 | 0.0850 | 0.0264 | 0.0098 | 0.0207 |
| 6.36 to 7.26 | 0.1302 | 0.1089 | 0.0044 | 0.0044 | 0.0125 |
| 7.26 to 8.17 | 0.1277 | 0.1105 | 0.0026 | 0.0021 | 0.0125 |
| 8.17 to 9.08 | 0.1394 | 0.1215 | 0.0018 | 0.0016 | 0.0145 |
| 9.08 to 9.99 | 0.1178 | 0.1059 | 0.0010 | 0.0011 | 0.0099 |
| 9.99 to 10.90 | 0.1247 | 0.1157 | 0.0004 | 0.0008 | 0.0078 |
| 10.90 to 11.80 | 0.1234 | 0.1152 | 0.0001 | 0.0005 | 0.0076 |
| 11.80 to 12.71 | 0.1747 | 0.1655 | 0.0002 | 0.0006 | 0.0083 |
| 12.71 to 13.62 | 0.0973 | 0.0944 | 0.0001 | 0.0003 | 0.0024 |
| 13.62 to 14.53 | 0.0455 | 0.0439 | 0.0001 | 0.0001 | 0.0014 |
| 15.44 to 16.34 | 0.0398 | 0.0386 | 0.0008 | 0.0000 | 0.0004 |
| 16.34 to 17.25 | 0.0511 | 0.0493 | 0.0007 | 0.0001 | 0.0011 |
| 18.16 to 19.07 | 0.0100 | 0.0096 | 0.0001 | 0.0000 | 0.0003 |
| 19.07 to 19.97 | 0.0810 | 0.0771 | 0.0003 | 0.0001 | 0.0035 |
| 19.97 to 20.88 | 0.0258 | 0.0243 | 0.0001 | 0.0000 | 0.0014 |
| 20.88 to 21.79 | 0.0409 | 0.0381 | 0.0002 | 0.0000 | 0.0026 |
| 21.79 to 22.70 | 0.1084 | 0.1007 | 0.0002 | 0.0001 | 0.0074 |
| 22.70 to 23.61 | 0.0933 | 0.0851 | 0.0000 | 0.0001 | 0.0081 |
| 23.61 to 24.51 | 0.0470 | 0.0428 | 0.0001 | 0.0001 | 0.0041 |
| 24.51 to 25.42 | 0.0026 | 0.0024 | 0.0000 | 0.0000 | 0.0002 |
| 25.42 to 26.33 | 0.0451 | 0.0438 | 0.0001 | 0.0000 | 0.0012 |
| 26.33 to 27.24 | 0.0913 | 0.0899 | 0.0001 | 0.0000 | 0.0012 |

#### Heat capacity and entropy

With x = hν/kT, a mode adds k·x²eˣ/(eˣ − 1)² to the heat capacity, k[x/(eˣ − 1) − ln(1 − e⁻ˣ)] to the entropy, and hν/2 + kT ln(1 − e⁻ˣ) to the free energy. These are averaged over the mesh, and given per atom. The mean square frequency is 150.26 THz², which corresponds to a Debye temperature of (h/k)·√(5⟨ν²⟩/3) = 759 K.

| T (K) | Free energy (meV) | Energy (meV) | Entropy (k) | Cv (k) | Cv (J/(g K)) |
| --- | --- | --- | --- | --- | --- |
| 0 | 60.79 | 60.79 | 0.0000 | 0.0000 | 0.0000 |
| 30 | 60.71 | 61.02 | 0.1212 | 0.2877 | 0.0365 |
| 40 | 60.56 | 61.34 | 0.2281 | 0.4622 | 0.0586 |
| 50 | 60.31 | 61.81 | 0.3489 | 0.6241 | 0.0791 |
| 75 | 59.21 | 63.54 | 0.6697 | 0.9685 | 0.1227 |
| 100 | 57.43 | 65.94 | 0.9880 | 1.2488 | 0.1582 |
| 125 | 54.97 | 68.89 | 1.2924 | 1.4813 | 0.1877 |
| 150 | 51.87 | 72.30 | 1.5802 | 1.6756 | 0.2123 |
| 200 | 43.91 | 80.20 | 2.1061 | 1.9788 | 0.2507 |
| 250 | 33.81 | 89.23 | 2.5727 | 2.2006 | 0.2789 |
| 300 | 21.81 | 99.08 | 2.9892 | 2.3652 | 0.2997 |
| 350 | 8.11 | 109.55 | 3.3635 | 2.4884 | 0.3153 |
| 400 | −7.13 | 120.49 | 3.7022 | 2.5817 | 0.3271 |
| 450 | −23.75 | 131.77 | 4.0106 | 2.6532 | 0.3362 |
| 500 | −41.65 | 143.33 | 4.2931 | 2.7088 | 0.3432 |
| 600 | −80.86 | 167.03 | 4.7945 | 2.7875 | 0.3532 |
| 700 | −124.09 | 191.29 | 5.2283 | 2.8390 | 0.3597 |
| 800 | −170.82 | 215.92 | 5.6098 | 2.8741 | 0.3642 |
| 900 | −220.65 | 240.80 | 5.9498 | 2.8991 | 0.3674 |
| 1000 | −273.26 | 265.86 | 6.2563 | 2.9174 | 0.3697 |

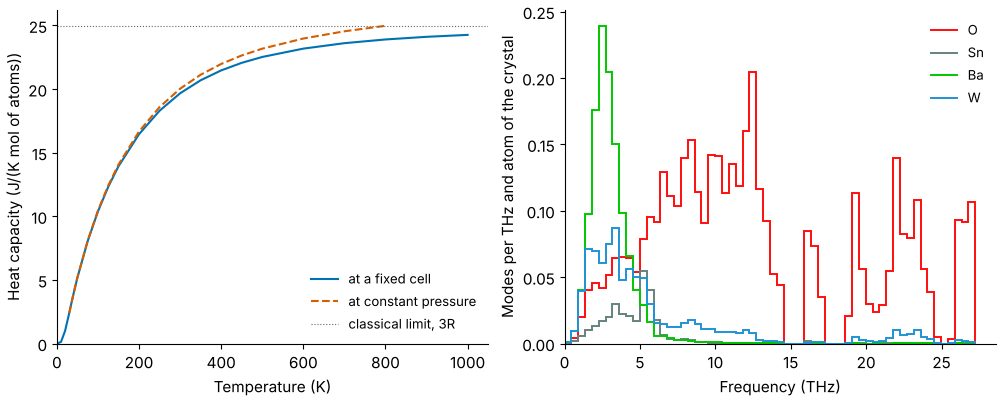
The lattice's heat capacity in S5 (left), and the density of the phonons from which it comes, divided among the elements by their shares of each mode's kinetic energy (right). The curve at constant pressure ends before the strain from warming passes 1.7% in the mean or 3% in one direction.

#### Stiffness

The cell was strained by ±0.6% in each of the six Voigt directions, with shears as engineering strains, and its atoms were relaxed each time. x, y and z are the Cartesian axes in which the conventional cell's unit vectors are a = (1.000, 0.000, 0.000), b = (0.000, 1.000, 0.000), c = (−0.299, 0.000, 0.954). Stresses are in GPa, and positive in tension.

| Strain | xx | yy | zz | yz | xz | xy | Energy (meV/atom) | Largest shift (Å) |
| --- | --- | --- | --- | --- | --- | --- | --- | --- |
| +xx | 0.359 | 0.332 | 0.145 | 0.000 | 0.014 | 0.000 | 0.100 | 0.024 |
| −xx | −0.345 | −0.344 | −0.146 | 0.000 | −0.015 | 0.000 | 0.098 | 0.025 |
| +yy | 0.325 | 0.881 | 0.153 | 0.000 | −0.006 | 0.000 | 0.256 | 0.016 |
| −yy | −0.349 | −0.927 | −0.156 | 0.000 | 0.005 | 0.000 | 0.265 | 0.015 |
| +zz | 0.139 | 0.148 | 0.649 | 0.000 | −0.033 | 0.000 | 0.191 | 0.026 |
| −zz | −0.151 | −0.160 | −0.709 | 0.000 | 0.032 | 0.000 | 0.202 | 0.026 |
| +yz | −0.001 | 0.000 | −0.002 | 0.134 | 0.000 | −0.014 | 0.041 | 0.010 |
| −yz | −0.001 | 0.000 | −0.002 | −0.134 | 0.000 | 0.014 | 0.041 | 0.010 |
| +xz | 0.012 | −0.007 | −0.035 | 0.000 | 0.177 | 0.000 | 0.053 | 0.013 |
| −xz | −0.016 | 0.003 | 0.031 | 0.000 | −0.176 | 0.000 | 0.053 | 0.013 |
| +xy | −0.007 | −0.008 | −0.002 | −0.015 | −0.001 | 0.442 | 0.129 | 0.014 |
| −xy | −0.007 | −0.008 | −0.001 | 0.015 | −0.001 | −0.442 | 0.129 | 0.015 |

Each column of the stiffness is the difference between two such stresses over 0.012. So C₁₁ = (0.359 − (−0.345))/0.012 = 58.6 GPa. Making the matrix symmetric and giving it the relaxed structure's symmetry changes no entry by more than 0.1 GPa.

| C (GPa) | xx | yy | zz | yz | xz | xy |
| --- | --- | --- | --- | --- | --- | --- |
| xx | 58.6 | 56.3 | 24.2 | 0.0 | 2.4 | 0.0 |
| yy | 56.3 | 150.6 | 25.7 | 0.0 | −0.9 | 0.0 |
| zz | 24.2 | 25.7 | 113.1 | 0.0 | −5.4 | 0.0 |
| yz | 0.0 | 0.0 | 0.0 | 22.3 | 0.0 | −2.4 |
| xz | 2.4 | −0.9 | −5.4 | 0.0 | 29.5 | 0.0 |
| xy | 0.0 | 0.0 | 0.0 | −2.4 | 0.0 | 73.7 |

Its least eigenvalue is 22.2 GPa, so it resists every strain. Its inverse is the compliance S, and one over the sum of S's upper left nine entries is the static bulk modulus under even pressure, 49.0 GPa.

#### Grüneisen parameters

The force constants were calculated again in each of the twelve strained cells. A mode with eigenvector e and angular frequency ω then has γᵢ = −⟨e|∂D/∂εᵢ|e⟩/(2ω²) = −∂ln ω/∂εᵢ, where D is the dynamical matrix, and its volume parameter is the mean of γ along x, y and z. The optical modes at Γ are these. Each tensor is given the relaxed structure's symmetry, since a supercell can have less. Modes within 0.005 THz share their mean. No separate long-range electric term is added to the phonons, so the splitting of longitudinal from transverse optical modes is missing at Γ and rough near it.

| Mode | THz | Mostly | γ xx | γ yy | γ zz | γ volume |
| --- | --- | --- | --- | --- | --- | --- |
| 4 | 1.38 | Ba 46% | 17.23 | 5.07 | 3.14 | 8.48 |
| 5 | 1.81 | Ba 41% | 0.58 | 0.44 | 7.08 | 2.70 |
| 6 | 1.83 | Ba 71% | 2.33 | 1.92 | 1.07 | 1.77 |
| 7 | 2.01 | Ba 69% | 2.33 | 2.31 | 0.23 | 1.62 |
| 8 | 2.17 | Ba 80% | −0.46 | 1.57 | 2.23 | 1.11 |
| 9 | 2.19 | Ba 54% | 0.00 | −0.28 | 2.39 | 0.70 |
| 10 | 2.33 | Ba 76% | 0.44 | 1.45 | 3.43 | 1.77 |
| 11 | 2.59 | Ba 72% | 1.76 | 1.17 | 1.91 | 1.61 |
| 12 | 2.72 | O 55% | 3.14 | 0.33 | 2.09 | 1.86 |
| 13 | 2.91 | Ba 86% | 0.73 | 0.28 | 2.23 | 1.08 |
| 14 | 3.03 | Ba 55% | 1.95 | 1.20 | 4.63 | 2.59 |
| 15 | 3.04 | Ba 47% | 1.95 | 1.20 | 4.63 | 2.59 |
| 16 | 3.52 | Ba 54% | 0.52 | 1.55 | 0.14 | 0.74 |
| 17 | 3.66 | W 49% | 1.02 | 2.05 | 0.26 | 1.11 |
| 18 | 3.76 | Ba 39% | 2.52 | 2.32 | 0.03 | 1.62 |
| 19 | 4.12 | Ba 55% | 3.02 | 3.61 | 0.86 | 2.50 |
| 20 | 4.43 | O 33% | 3.17 | 2.64 | 0.76 | 2.19 |
| 21 | 4.44 | W 49% | 0.41 | 0.58 | 1.38 | 0.79 |
| 22 | 4.65 | O 41% | 0.52 | 1.04 | 1.62 | 1.06 |
| 23 | 4.97 | O 38% | 0.17 | 1.79 | 0.90 | 0.96 |
| 24 | 5.30 | O 30% | 1.48 | 1.61 | 0.15 | 1.08 |
| 25 | 5.34 | Sn 39% | 0.62 | 0.90 | 1.57 | 1.03 |
| 26 | 5.53 | O 54% | 1.01 | 1.92 | 1.31 | 1.41 |
| 27 | 5.88 | O 77% | 2.57 | 2.53 | 0.94 | 2.01 |
| 28 | 5.95 | O 65% | 0.09 | 0.94 | 0.35 | 0.46 |
| 29 | 6.26 | O 76% | 1.43 | 2.14 | 1.28 | 1.62 |
| 30 | 6.48 | O 79% | 1.14 | 2.03 | 0.83 | 1.33 |
| 31 | 6.70 | O 80% | 1.65 | 2.37 | 0.26 | 1.43 |
| 32 | 7.38 | O 88% | 1.30 | 0.42 | 0.80 | 0.84 |
| 33 | 7.89 | O 91% | 0.84 | 0.32 | 0.74 | 0.63 |
| 34 | 8.16 | O 88% | 1.35 | 0.50 | 0.76 | 0.87 |
| 35 | 8.35 | O 89% | 0.61 | 1.46 | 1.30 | 1.12 |
| 36 | 8.44 | O 92% | 1.24 | 0.19 | 0.40 | 0.61 |
| 37 | 8.90 | O 85% | 0.64 | 0.51 | 0.46 | 0.54 |
| 38 | 9.34 | O 89% | 0.37 | 0.35 | 0.97 | 0.56 |
| 39 | 9.65 | O 87% | 0.40 | 0.27 | 0.43 | 0.37 |
| 40 | 9.89 | O 97% | 0.40 | 0.91 | 0.03 | 0.44 |
| 41 | 10.05 | O 92% | 0.46 | 0.88 | 0.42 | 0.59 |
| 42 | 10.29 | O 95% | 0.17 | 0.53 | 0.81 | 0.50 |
| 43 | 10.67 | O 79% | 0.13 | 0.36 | 0.67 | 0.38 |
| 44 | 10.89 | O 89% | 0.13 | 0.28 | −0.09 | 0.11 |
| 45 | 11.23 | O 95% | 0.49 | 0.52 | −0.05 | 0.32 |
| 46 | 11.66 | O 89% | 0.73 | 0.43 | 0.43 | 0.53 |
| 47 | 11.90 | O 91% | 0.59 | 0.57 | 0.55 | 0.57 |
| 48 | 12.42 | O 96% | 0.41 | 0.53 | 0.12 | 0.35 |
| 49 | 12.72 | O 100% | 0.50 | 0.46 | 0.37 | 0.45 |
| 50 | 13.14 | O 98% | 0.67 | 0.70 | 0.33 | 0.57 |
| 51 | 13.25 | O 97% | 0.39 | 0.62 | 0.91 | 0.64 |
| 52 | 14.19 | O 97% | 0.29 | 0.56 | 0.64 | 0.49 |
| 53 | 16.06 | O 96% | 0.24 | 2.17 | 0.41 | 0.94 |
| 54 | 16.19 | O 98% | 0.27 | 0.72 | 0.69 | 0.56 |
| 55 | 19.03 | O 94% | −0.83 | 0.75 | 0.03 | −0.02 |
| 56 | 19.13 | O 95% | 0.04 | 0.63 | 0.73 | 0.47 |
| 57 | 20.00 | O 95% | −0.18 | 0.67 | 0.31 | 0.27 |
| 58 | 21.67 | O 93% | 0.37 | 0.52 | 0.42 | 0.44 |
| 59 | 22.03 | O 95% | −1.28 | −0.12 | −0.09 | −0.50 |
| 60 | 22.13 | O 93% | −0.44 | −0.14 | 0.02 | −0.19 |
| 61 | 22.61 | O 93% | 0.25 | 0.79 | 0.22 | 0.42 |
| 62 | 22.98 | O 91% | 0.24 | 0.14 | 0.88 | 0.42 |
| 63 | 23.36 | O 90% | −0.18 | 0.22 | 0.05 | 0.03 |
| 64 | 25.80 | O 97% | 0.05 | 0.34 | 0.17 | 0.19 |
| 65 | 26.79 | O 99% | 0.10 | 0.37 | 0.36 | 0.28 |
| 66 | 26.96 | O 98% | 0.11 | 0.26 | 0.04 | 0.14 |

Over the whole mesh, with the branches numbered by frequency at each wave vector:

| Branch | Range (THz) | Mean γ | Its standard deviation | Heat capacity at 300 K (k) | Mostly |
| --- | --- | --- | --- | --- | --- |
| 1 | 0.25 to 1.71 | 2.39 | 1.13 | 0.997 | Ba 37% |
| 2 | 0.32 to 1.83 | 2.56 | 0.85 | 0.996 | Ba 42% |
| 3 | 0.40 to 2.08 | 2.77 | 1.04 | 0.994 | Ba 47% |
| 4 | 1.32 to 2.27 | 2.91 | 1.48 | 0.993 | Ba 49% |
| 5 | 1.54 to 2.42 | 2.17 | 0.48 | 0.992 | Ba 55% |
| 6 | 1.82 to 2.46 | 2.12 | 0.53 | 0.991 | Ba 57% |
| 7 | 1.95 to 2.55 | 2.12 | 0.40 | 0.989 | Ba 63% |
| 8 | 2.07 to 2.62 | 2.03 | 0.52 | 0.988 | Ba 64% |
| 9 | 2.20 to 2.73 | 1.70 | 0.42 | 0.987 | Ba 68% |
| 10 | 2.34 to 2.86 | 1.67 | 0.52 | 0.986 | Ba 66% |
| 11 | 2.45 to 2.93 | 1.74 | 0.42 | 0.984 | Ba 67% |
| 12 | 2.71 to 3.06 | 1.93 | 0.38 | 0.982 | Ba 60% |
| 13 | 2.84 to 3.16 | 1.89 | 0.42 | 0.981 | Ba 55% |
| 14 | 3.01 to 3.28 | 1.68 | 0.32 | 0.979 | Ba 55% |
| 15 | 3.12 to 3.49 | 1.65 | 0.27 | 0.977 | Ba 44% |
| 16 | 3.31 to 3.61 | 1.39 | 0.32 | 0.975 | Ba 44% |
| 17 | 3.37 to 3.79 | 1.50 | 0.33 | 0.973 | Ba 43% |
| 18 | 3.57 to 3.93 | 1.70 | 0.29 | 0.971 | Ba 48% |
| 19 | 3.64 to 4.13 | 1.67 | 0.29 | 0.968 | Ba 41% |
| 20 | 3.79 to 4.42 | 1.38 | 0.33 | 0.964 | O 33% |
| 21 | 4.05 to 4.46 | 1.31 | 0.28 | 0.961 | Ba 33% |
| 22 | 4.18 to 4.73 | 1.26 | 0.15 | 0.957 | O 34% |
| 23 | 4.62 to 5.03 | 1.04 | 0.19 | 0.953 | W 35% |
| 24 | 5.01 to 5.31 | 1.04 | 0.12 | 0.945 | O 40% |
| 25 | 5.13 to 5.49 | 0.94 | 0.17 | 0.942 | Sn 34% |
| 26 | 5.38 to 5.69 | 1.36 | 0.11 | 0.937 | O 51% |
| 27 | 5.63 to 6.01 | 1.13 | 0.43 | 0.932 | O 55% |
| 28 | 5.81 to 6.31 | 1.04 | 0.24 | 0.924 | O 68% |
| 29 | 6.19 to 6.68 | 1.20 | 0.21 | 0.916 | O 81% |
| 30 | 6.47 to 7.03 | 1.13 | 0.16 | 0.909 | O 84% |
| 31 | 6.72 to 7.28 | 1.05 | 0.13 | 0.900 | O 85% |
| 32 | 7.16 to 7.73 | 1.03 | 0.12 | 0.891 | O 86% |
| 33 | 7.45 to 8.12 | 0.97 | 0.22 | 0.880 | O 86% |
| 34 | 7.81 to 8.40 | 0.90 | 0.16 | 0.872 | O 88% |
| 35 | 8.06 to 8.47 | 0.82 | 0.17 | 0.864 | O 87% |
| 36 | 8.14 to 8.96 | 0.63 | 0.19 | 0.858 | O 87% |
| 37 | 8.80 to 9.23 | 0.58 | 0.12 | 0.844 | O 87% |
| 38 | 8.94 to 9.48 | 0.55 | 0.16 | 0.837 | O 87% |
| 39 | 9.51 to 9.99 | 0.39 | 0.12 | 0.820 | O 91% |
| 40 | 9.79 to 10.18 | 0.43 | 0.10 | 0.812 | O 92% |
| 41 | 10.07 to 10.54 | 0.47 | 0.11 | 0.802 | O 94% |
| 42 | 10.29 to 10.67 | 0.43 | 0.07 | 0.794 | O 93% |
| 43 | 10.68 to 11.22 | 0.44 | 0.10 | 0.779 | O 92% |
| 44 | 11.06 to 11.49 | 0.36 | 0.09 | 0.767 | O 94% |
| 45 | 11.23 to 11.88 | 0.47 | 0.05 | 0.754 | O 93% |
| 46 | 11.66 to 12.08 | 0.53 | 0.07 | 0.745 | O 93% |
| 47 | 11.91 to 12.40 | 0.50 | 0.09 | 0.735 | O 93% |
| 48 | 12.29 to 12.63 | 0.45 | 0.07 | 0.727 | O 96% |
| 49 | 12.49 to 12.90 | 0.51 | 0.04 | 0.719 | O 97% |
| 50 | 12.66 to 13.17 | 0.50 | 0.04 | 0.710 | O 97% |
| 51 | 13.10 to 13.54 | 0.51 | 0.05 | 0.694 | O 97% |
| 52 | 13.95 to 14.29 | 0.47 | 0.03 | 0.666 | O 97% |
| 53 | 16.08 to 16.54 | 0.86 | 0.07 | 0.586 | O 97% |
| 54 | 16.23 to 17.06 | 0.62 | 0.08 | 0.569 | O 96% |
| 55 | 18.73 to 19.43 | 0.35 | 0.09 | 0.483 | O 96% |
| 56 | 19.16 to 19.86 | 0.27 | 0.18 | 0.470 | O 95% |
| 57 | 19.97 to 21.68 | 0.16 | 0.15 | 0.430 | O 94% |
| 58 | 21.40 to 22.04 | 0.07 | 0.25 | 0.396 | O 93% |
| 59 | 21.74 to 22.42 | −0.04 | 0.25 | 0.386 | O 93% |
| 60 | 22.15 to 22.90 | 0.04 | 0.21 | 0.375 | O 92% |
| 61 | 22.59 to 23.51 | 0.32 | 0.04 | 0.357 | O 91% |
| 62 | 22.98 to 23.67 | 0.23 | 0.10 | 0.345 | O 91% |
| 63 | 23.32 to 24.82 | 0.12 | 0.08 | 0.330 | O 91% |
| 64 | 25.79 to 26.35 | 0.16 | 0.05 | 0.277 | O 97% |
| 65 | 26.33 to 26.84 | 0.19 | 0.03 | 0.264 | O 98% |
| 66 | 26.83 to 27.24 | 0.22 | 0.03 | 0.255 | O 99% |

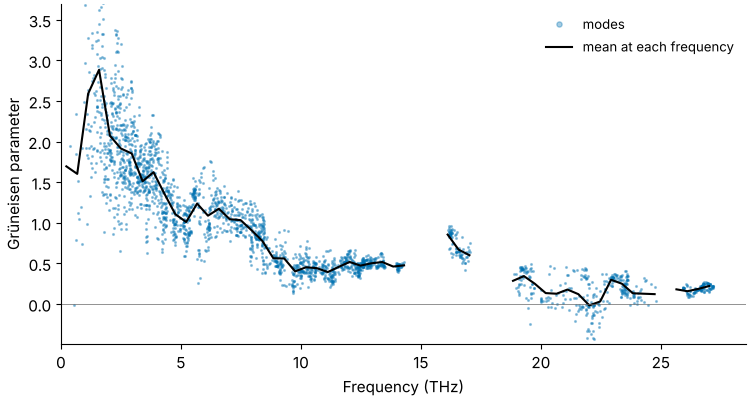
The volume Grüneisen parameters of 2,500 modes of S5 picked at random from the mesh, of which 25 lie outside the plot. A positive one softens as the crystal swells. Modes with a negative one hold 1.3% of the heat capacity at 300 K.

#### Expansion to first order

Warming at a fixed cell builds up a thermal pressure, positive in compression, whose slope with temperature is Σ c·γᵢ/V over the modes, where c is a mode's heat capacity. Letting the cell yield turns that into α = S·Σ c·γ/V. At 300 K, Cv = 2.3652 k per atom and V = 15.256 Å³ per atom, so Cv/V = 2.1405 MPa/K.

| Direction | γ, weighted by heat capacity | Thermal pressure's slope (MPa/K) | α (10⁻⁶/K) |
| --- | --- | --- | --- |
| xx | 1.183 | 2.532 | 36.98 |
| yy | 1.261 | 2.698 | 2.04 |
| zz | 1.090 | 2.333 | 11.60 |
| yz | 0.000 | 0.000 | 0.00 |
| xz | −0.170 | −0.364 | −13.15 |
| xy | 0.000 | 0.000 | 0.00 |

The first three add up to a volume coefficient of 50.6×10⁻⁶/K, and the shears are engineering strains. The tensor's principal values are 2.0, 10.0, 38.6×10⁻⁶/K. Zero-point motion alone swells the static cell by 0.60% in volume. The heat capacity at constant pressure adds T·V·α·C·α, which is 0.0434 k per atom at 300 K.

| T (K) | γ = αBV/Cv | α along a (10⁻⁶/K) | along b | along c | α volume | Volume over the static one (%) | Cp (J/(K mol of atoms)) |
| --- | --- | --- | --- | --- | --- | --- | --- |
| 30 | 2.320 | 10.96 | −1.17 | 4.65 | 12.33 | 0.613 | 2.395 |
| 40 | 2.137 | 15.47 | −1.22 | 6.86 | 18.24 | 0.628 | 3.849 |
| 50 | 2.005 | 19.10 | −1.11 | 8.62 | 23.12 | 0.649 | 5.202 |
| 75 | 1.778 | 25.50 | −0.70 | 11.54 | 31.80 | 0.718 | 8.089 |
| 100 | 1.622 | 29.59 | −0.33 | 13.31 | 37.41 | 0.805 | 10.450 |
| 125 | 1.507 | 32.28 | 0.00 | 14.49 | 41.24 | 0.904 | 12.417 |
| 150 | 1.421 | 34.04 | 0.33 | 15.33 | 43.97 | 1.010 | 14.068 |
| 200 | 1.297 | 35.94 | 0.98 | 16.45 | 47.42 | 1.240 | 16.664 |
| 250 | 1.215 | 36.70 | 1.56 | 17.15 | 49.41 | 1.482 | 18.584 |
| 300 | 1.159 | 36.99 | 2.04 | 17.61 | 50.63 | 1.733 | 20.027 |
| 350 | 1.119 | 37.07 | 2.42 | 17.93 | 51.44 | 1.988 | 21.125 |
| 400 | 1.090 | 37.08 | 2.72 | 18.17 | 51.99 | 2.247 | 21.973 |
| 450 | 1.069 | 37.05 | 2.95 | 18.34 | 52.38 | 2.508 | 22.639 |
| 500 | 1.053 | 37.01 | 3.13 | 18.47 | 52.67 | 2.770 | 23.173 |
| 600 | 1.031 | 36.94 | 3.39 | 18.65 | 53.06 | 3.299 | 23.969 |
| 700 | 1.016 | 36.88 | 3.56 | 18.76 | 53.30 | 3.831 | 24.538 |
| 800 | 1.007 | 36.83 | 3.67 | 18.84 | 53.47 | 4.365 | 24.970 |

Under 30 K the mesh is too coarse for the few modes that count. By 900 K the strain from warming has passed 1.7% in the mean or 3% in one direction, and a theory of first order gives no value.

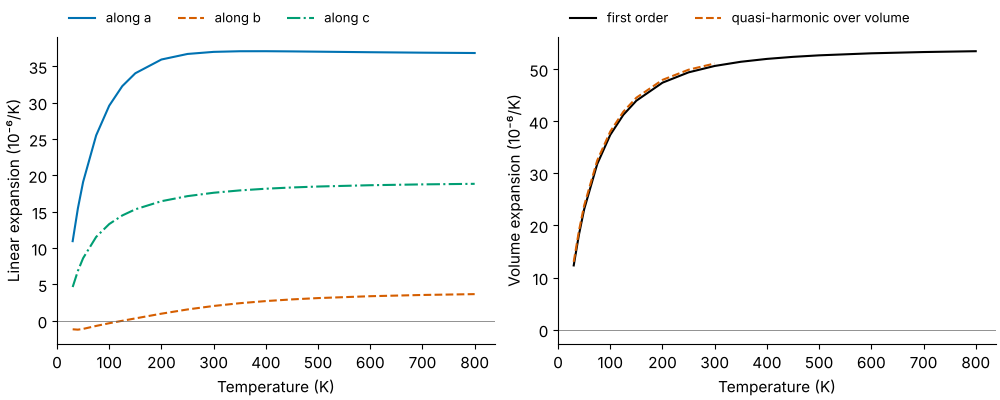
The coefficients of thermal expansion of S5, along the conventional cell's axes to first order (left) and of its volume (right). The first-order curves end before the strain from warming passes 1.7% in the mean or 3% in one direction. The quasi-harmonic curve ends where its least free energy leaves the volumes in the fit, or at 1,000 K.

#### The quasi-harmonic approximation over volume

At each of these volumes the cell's shape and the atoms were relaxed in the static potential, and the phonons were calculated again. Energies are in meV per atom, the static one being measured from the static minimum.

| Change (%) | Volume (Å³/atom) | Static energy | Static pressure (GPa) | Lowest mode (THz) | Mean (THz) | Phonons' free energy at 0 K | 300 K | 600 K | 900 K | In the fit |
| --- | --- | --- | --- | --- | --- | --- | --- | --- | --- | --- |
| −3.5 | 14.722 | 3.07 | 1.955 | 0.29 | 9.972 | 61.86 | 24.87 | −75.03 | −212.00 | yes |
| −2.0 | 14.951 | 0.95 | 1.030 | 0.27 | 9.894 | 61.38 | 23.53 | −77.58 | −215.78 | yes |
| −1.0 | 15.103 | 0.23 | 0.492 | 0.25 | 9.845 | 61.08 | 22.65 | −79.26 | −218.27 | yes |
| 0.0 | 15.256 | 0.00 | 0.000 | 0.26 | 9.800 | 60.79 | 21.81 | −80.86 | −220.65 | yes |
| 1.0 | 15.408 | 0.23 | −0.491 | 0.24 | 9.755 | 60.51 | 21.02 | −82.35 | −222.86 | yes |
| 2.0 | 15.561 | 0.94 | −0.980 | 0.22 | 9.706 | 60.21 | 20.16 | −83.98 | −225.28 | yes |
| 3.5 | 15.790 | 2.80 | −1.626 | 0.27i | 9.636 | 59.78 | 18.82 | −86.53 | −229.06 | no |
| 5.0 | 16.018 | 5.55 | −2.209 | 0.81i | 9.570 | 59.37 | 17.79 | −88.32 | −231.58 | no |
| 7.0 | 16.324 | 10.32 | −2.920 | 0.16 | 9.499 | 58.93 | 16.55 | −90.82 | −235.42 | no |
| 9.5 | 16.705 | 18.29 | −3.723 | 0.39i | 9.409 | 58.37 | 15.02 | −93.68 | −239.64 | no |

Modes that are imaginary or under 0.1 THz are left out of the sums, and take their entropy with them. So the fit uses the longest run of volumes round the static one in which a real lowest mode keeps a third of its frequency, the share that is left out changes by under 0.05%, the cell relaxed, and the results lie on smooth curves.

The static energy is fitted by a third-order Birch–Murnaghan curve, which gives the calculated pressures within 0.04 GPa, and the phonons' free energy by a parabola, which misses it at 300 K by at most 0.037 meV per atom. Their sum F is least at the equilibrium volume. There B = V·∂²F/∂V², α = (∂s/∂V)/B with s the entropy, and Cp = Cv + T·V·B·α².

| T (K) | Volume (Å³/atom) | B (GPa) | α volume (10⁻⁶/K) | The same to first order | Cp (J/(K mol of atoms)) |
| --- | --- | --- | --- | --- | --- |
| 0 | 15.3456 | 49.3 | 0.0 | 0.0 | 0.000 |
| 50 | 15.3534 | 49.2 | 23.8 | 23.1 | 5.265 |
| 75 | 15.3643 | 49.1 | 32.5 | 31.8 | 8.154 |
| 100 | 15.3779 | 49.0 | 38.0 | 37.4 | 10.515 |
| 125 | 15.3934 | 48.8 | 41.8 | 41.2 | 12.480 |
| 150 | 15.4100 | 48.7 | 44.5 | 44.0 | 14.129 |
| 200 | 15.4459 | 48.5 | 48.0 | 47.4 | 16.718 |
| 250 | 15.4836 | 48.2 | 49.9 | 49.4 | 18.630 |
| 300 | 15.5228 | 48.0 | 51.1 | 50.6 | 20.065 |

By 350 K the least free energy has left the volumes in the fit, and no value is given.

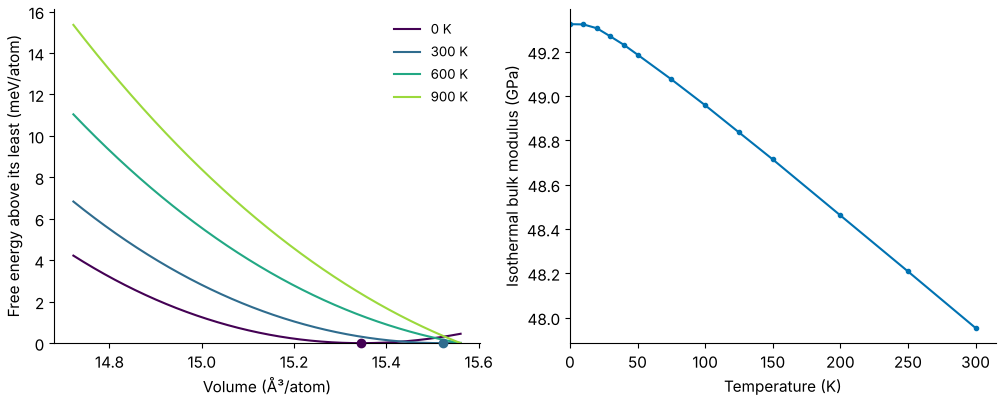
The fitted quasi-harmonic free energy of S5 against volume, each curve measured from its own lowest value, with a dot on each minimum that lies inside the range (left). The bulk modulus is the curvature at the minimum (right).

#### Error bars

The first-order calculation was repeated with a supercell of 1188 atoms, a mesh of 6×6×6 and strains of ±1.0%. Its lowest mode is 0.38i THz. At 300 K the two runs give the following.

| Run | α along a (10⁻⁶/K) | along b | along c | α volume | γ = αBV/Cv | Static B (GPa) | Cp (J/(K mol of atoms)) | Entropy (J/(K mol of atoms)) |
| --- | --- | --- | --- | --- | --- | --- | --- | --- |
| Main | 36.99 | 2.04 | 17.61 | 50.63 | 1.16 | 48.99 | 20.03 | 24.85 |
| Repeated | 38.34 | 1.45 | 17.66 | 51.11 | 1.19 | 49.78 | 20.02 | 24.81 |

The fit over volume was repeated without an outer volume.

| Fit | B (GPa) | α volume (10⁻⁶/K) |
| --- | --- | --- |
| All volumes | 47.95 | 51.10 |
| Without the smallest | 50.27 | 48.93 |

| Value | Source | Arithmetic | Change |
| --- | --- | --- | --- |
| Volume expansion, first order (10⁻⁶/K) | supercell, mesh and strain | 51.11 − 50.63 | 0.48 |
| Volume expansion, first order (10⁻⁶/K) | the two theories | 51.10 − 50.63 | 0.47 |
| Volume expansion, quasi-harmonic over volume (10⁻⁶/K) | the two theories | 50.63 − 51.10 | −0.47 |
| Volume expansion, quasi-harmonic over volume (10⁻⁶/K) | the fit's range | 48.93 − 51.10 | −2.17 |
| Grüneisen parameter, αBV/Cv | supercell, mesh and strain | 1.19 − 1.16 | 0.03 |
| Grüneisen parameter, αBV/Cv | the two theories | 0.47 × 0.0229, which is BV/Cv in 10⁶ K | 0.01 |
| Cp (J/(K mol of atoms)) | supercell, mesh and strain | 20.02 − 20.03 | −0.01 |
| Cp (J/(K mol of atoms)) | the expansion's bar | 2 × 0.67/50.63 × 0.36, which is Cp − Cv | 0.01 |
| Vibrational entropy (J/(K mol of atoms)) | supercell, mesh and strain | 24.81 − 24.85 | −0.04 |
| Static bulk modulus (GPa) | supercell, mesh and strain | 49.78 − 48.99 | 0.79 |
| Bulk modulus, quasi-harmonic over volume (GPa) | the fit's range | 50.27 − 47.95 | 2.32 |

A value's bar is the root of the sum of the squares of its changes, and at least one in the last place that is printed.

### The polymorph's values

| At 300 K | Value | Error bar | The bar covers |
| --- | --- | --- | --- |
| Volume expansion, first order (10⁻⁶/K) | 50.6 | ±0.7 | supercell, mesh and strain; the two theories |
| Volume expansion, quasi-harmonic over volume (10⁻⁶/K) | 51.1 | ±2.2 | the two theories; the fit's range |
| Grüneisen parameter, αBV/Cv | 1.16 | ±0.03 | supercell, mesh and strain; the two theories |
| Cp (J/(K mol of atoms)) | 20.03 | ±0.01 | supercell, mesh and strain; the expansion's bar |
| Vibrational entropy (J/(K mol of atoms)) | 24.85 | ±0.04 | supercell, mesh and strain |
| Static bulk modulus (GPa) | 49.0 | ±0.8 | supercell, mesh and strain |
| Bulk modulus, quasi-harmonic over volume (GPa) | 48.0 | ±2.3 | the fit's range |
| Cp (J/(g K)) | 0.305 | ±0.001 | supercell, mesh and strain; the expansion's bar |
| Debye temperature of the hot limit, from the mean square frequency (K) | 759 | not calculated | nothing |

The linear expansion of S5 at 300 K, to first order and in 10⁻⁶/K, is:

| Run | Along a | Along b | Along c | Least principal value | Middle | Greatest |
| --- | --- | --- | --- | --- | --- | --- |
| Main | 37.0 | 2.0 | 17.6 | 2.0 | 10.0 | 38.6 |
| Repeated with other settings | 38.3 | 1.5 | 17.7 | 1.5 | 9.7 | 40.0 |

As a test, six supercells were drawn from the harmonic phonons' own distribution of displacements, with zero-point motion. This is the rms force that the harmonic constants miss in them, as a share of the whole, at the first of 100, 300 and 600 K where it passes 40%. The test's supercell is smaller than the phonons', and has harmonic constants of its own. A large share need not shift an element's mean frequency much.

| T (K) | All atoms of S5 | O | Sn | Ba | W |
| --- | --- | --- | --- | --- | --- |
| 600 | 33% | 35% | 34% | 42% | 28% |

No bar covers anharmonicity beyond the quasi-harmonic level or the functional's error. For Ba in S5 42% of the rms force isn't harmonic at 600 K, so that element's motion is rough from there. No separate long-range electric term is added to the phonons, so the splitting of longitudinal from transverse optical modes is missing at Γ and rough near it. Values above room temperature assume that the phase survives.

## Thermal conductivity of the lattice of polymorph S5

The phonons here are calculated in the learned interatomic potential that was used for the structure search.

Phonons carry heat in two ways. Each mode travels as a particle until it is scattered, which gives κ = Σ c·v·v·τ/V from its heat capacity c, group velocity v and lifetime τ. Where branches lie closer together than their widths, heat also passes between them like a wave. That second part, the coherence, comes from the terms of the Green–Kubo formula that join two different branches at one wave vector, each weighted by a Lorentzian of their difference in frequency with the sum of their widths. It is negligible in simple crystals, but its share grows with temperature, and it can dominate in large or soft cells. Both need the modes' widths, and so the cubic part of the energy.

### Polymorph S5

The structure (22 atoms in the primitive cell) is at rest in the potential, and its harmonic constants come from a supercell of 2926 atoms.

#### How anharmonic it is

Six supercells were drawn at each temperature from the harmonic phonons' own distribution of displacements, with zero-point motion and without modes under 0.3 THz. The measure is the rms of the force that the harmonic constants miss, over the rms of the whole force. The test's supercell is smaller than the phonons', and has harmonic constants of its own. Perturbation theory is taken here to be rough where that passes 0.4.

| T (K) | All atoms | O | Sn | Ba | W |
| --- | --- | --- | --- | --- | --- |
| 100 | 0.167 | 0.157 | 0.222 | 0.187 | 0.177 |
| 300 | 0.226 | 0.222 | 0.254 | 0.301 | 0.218 |
| 600 | 0.331 | 0.349 | 0.343 | 0.418 | 0.278 |

#### Third-order force constants

Each atom of the primitive cell was moved by ±0.03 Å along each axis, together with each atom within 5.19 Å of it, in a supercell of 132 atoms. That took 31,032 supercells. From the force F on a third atom, Φ = −[F(+,+) − F(+,−) − F(−,+) + F(−,−)]/(4h²), where h is the step. The constants were kept for the 16,378 ordered sets of three atoms, the first in the primitive cell, that all lie within that range of one another. They should not depend on the order of the three, and averaging over the orders changed them by 0.28%. They should also sum to zero over any one atom, since moving the whole crystal costs nothing. The cut-off breaks that rule slightly, and restoring it changed them by 1.35%.

#### Widths

A mode decays into two others, or merges with one, at a rate given by the golden rule, and its width is that rate over 2π. The sum runs over a mesh of 336 wave vectors, of which 108 are distinct, with tetrahedra for the conservation of energy. Natural isotopes add a width that doesn't depend on temperature. Widths here are full widths in THz, and a lifetime is τ = 1/(2π × width). These are the optical modes at Γ. The rule fails for a mode that is wider than its frequency, and overstates the isotopes' width in a flat branch. No separate long-range electric term is added to the phonons, so the splitting of longitudinal from transverse optical modes is missing at Γ and rough near it.

| Mode | THz | Width at 100 K | 300 K | 600 K | From isotopes | Lifetime at 300 K (ps) |
| --- | --- | --- | --- | --- | --- | --- |
| 4 | 1.38 | 0.0274 | 0.0946 | 0.1927 | 0.0000 | 1.68 |
| 5 | 1.81 | 0.0367 | 0.1366 | 0.2805 | 0.0001 | 1.16 |
| 6 | 1.83 | 0.0177 | 0.0667 | 0.1377 | 0.0001 | 2.38 |
| 7 | 2.01 | 0.0342 | 0.1182 | 0.2407 | 0.0001 | 1.35 |
| 8 | 2.17 | 0.0236 | 0.0848 | 0.1752 | 0.0002 | 1.87 |
| 9 | 2.19 | 0.0207 | 0.0756 | 0.1552 | 0.0001 | 2.10 |
| 10 | 2.33 | 0.0150 | 0.0560 | 0.1162 | 0.0003 | 2.83 |
| 11 | 2.59 | 0.0220 | 0.0805 | 0.1659 | 0.0003 | 1.97 |
| 12 | 2.72 | 0.0603 | 0.2084 | 0.4250 | 0.0001 | 0.763 |
| 13 | 2.91 | 0.0212 | 0.0792 | 0.1630 | 0.0005 | 2.00 |
| 14 | 3.03 | 0.0346 | 0.1223 | 0.2507 | 0.0002 | 1.30 |
| 15 | 3.04 | 0.0459 | 0.1652 | 0.3400 | 0.0002 | 0.962 |
| 16 | 3.52 | 0.0289 | 0.0986 | 0.2015 | 0.0016 | 1.59 |
| 17 | 3.66 | 0.0382 | 0.1277 | 0.2600 | 0.0008 | 1.24 |
| 18 | 3.76 | 0.0537 | 0.1735 | 0.3519 | 0.0007 | 0.913 |
| 19 | 4.12 | 0.0597 | 0.2096 | 0.4294 | 0.0003 | 0.758 |
| 20 | 4.43 | 0.0859 | 0.2810 | 0.5715 | 0.0003 | 0.566 |
| 21 | 4.44 | 0.0287 | 0.0974 | 0.1990 | 0.0002 | 1.63 |
| 22 | 4.65 | 0.0755 | 0.2513 | 0.5147 | 0.0008 | 0.631 |
| 23 | 4.97 | 0.0803 | 0.2672 | 0.5475 | 0.0004 | 0.595 |
| 24 | 5.30 | 0.0710 | 0.2273 | 0.4642 | 0.0008 | 0.698 |
| 25 | 5.34 | 0.0758 | 0.2371 | 0.4817 | 0.0109 | 0.642 |
| 26 | 5.53 | 0.1192 | 0.3793 | 0.7724 | 0.0011 | 0.418 |
| 27 | 5.88 | 0.0860 | 0.2710 | 0.5489 | 0.0004 | 0.586 |
| 28 | 5.95 | 0.0960 | 0.3241 | 0.6714 | 0.0006 | 0.490 |
| 29 | 6.26 | 0.1068 | 0.3301 | 0.6701 | 0.0001 | 0.482 |
| 30 | 6.48 | 0.0938 | 0.3289 | 0.6799 | 0.0003 | 0.483 |
| 31 | 6.70 | 0.0893 | 0.2983 | 0.6149 | 0.0003 | 0.533 |
| 32 | 7.38 | 0.1449 | 0.4241 | 0.8670 | 0.0007 | 0.375 |
| 33 | 7.89 | 0.1112 | 0.3327 | 0.6734 | 0.0007 | 0.477 |
| 34 | 8.16 | 0.1148 | 0.3459 | 0.7009 | 0.0006 | 0.459 |
| 35 | 8.35 | 0.0996 | 0.3015 | 0.6134 | 0.0009 | 0.526 |
| 36 | 8.44 | 0.1200 | 0.3424 | 0.6874 | 0.0023 | 0.462 |
| 37 | 8.90 | 0.0918 | 0.2662 | 0.5394 | 0.0005 | 0.597 |
| 38 | 9.34 | 0.1122 | 0.3315 | 0.6829 | 0.0005 | 0.479 |
| 39 | 9.65 | 0.1005 | 0.2826 | 0.5731 | 0.0007 | 0.562 |
| 40 | 9.89 | 0.1102 | 0.3170 | 0.6457 | 0.0011 | 0.500 |
| 41 | 10.05 | 0.1090 | 0.3059 | 0.6241 | 0.0007 | 0.519 |
| 42 | 10.29 | 0.1047 | 0.2874 | 0.5800 | 0.0008 | 0.552 |
| 43 | 10.67 | 0.1083 | 0.2989 | 0.6064 | 0.0000 | 0.532 |
| 44 | 10.89 | 0.0658 | 0.1800 | 0.3627 | 0.0010 | 0.879 |
| 45 | 11.23 | 0.0601 | 0.1591 | 0.3208 | 0.0021 | 0.987 |
| 46 | 11.66 | 0.1109 | 0.2936 | 0.5928 | 0.0021 | 0.538 |
| 47 | 11.90 | 0.0994 | 0.2420 | 0.4829 | 0.0027 | 0.651 |
| 48 | 12.42 | 0.0718 | 0.1797 | 0.3633 | 0.0052 | 0.861 |
| 49 | 12.72 | 0.0753 | 0.2003 | 0.4044 | 0.0017 | 0.788 |
| 50 | 13.14 | 0.1289 | 0.2925 | 0.5734 | 0.0005 | 0.543 |
| 51 | 13.25 | 0.1264 | 0.2970 | 0.5864 | 0.0023 | 0.532 |
| 52 | 14.19 | 0.1285 | 0.3288 | 0.6580 | 0.0028 | 0.480 |
| 53 | 16.06 | 0.2425 | 0.5633 | 1.1153 | 0.0000 | 0.283 |
| 54 | 16.19 | 0.2170 | 0.6332 | 1.3081 | 0.0104 | 0.247 |
| 55 | 19.03 | 0.3066 | 0.6659 | 1.2778 | 0.0032 | 0.238 |
| 56 | 19.13 | 0.1798 | 0.3663 | 0.7068 | 0.0103 | 0.423 |
| 57 | 20.00 | 0.1689 | 0.3703 | 0.7259 | 0.0011 | 0.429 |
| 58 | 21.67 | 0.2520 | 0.4594 | 0.8474 | 0.0036 | 0.344 |
| 59 | 22.03 | 0.3569 | 0.6758 | 1.2515 | 0.0099 | 0.232 |
| 60 | 22.13 | 0.2743 | 0.5010 | 0.9180 | 0.0075 | 0.313 |
| 61 | 22.61 | 0.1245 | 0.2550 | 0.4817 | 0.0053 | 0.611 |
| 62 | 22.98 | 0.2528 | 0.3993 | 0.7064 | 0.0127 | 0.386 |
| 63 | 23.36 | 0.1232 | 0.2532 | 0.4769 | 0.0039 | 0.619 |
| 64 | 25.80 | 0.1752 | 0.3033 | 0.5410 | 0.0001 | 0.525 |
| 65 | 26.79 | 0.2480 | 0.3809 | 0.6537 | 0.0067 | 0.411 |
| 66 | 26.96 | 0.1518 | 0.2361 | 0.4065 | 0.0194 | 0.623 |

Over the whole mesh at 300 K, with the branches numbered by frequency and the means weighted by heat capacity:

| Branch | Mean THz | Heat capacity (kJ/(m³ K)) | Mean speed (km/s) | Mean width (THz) | Particle conductivity (mW/(m K)) |
| --- | --- | --- | --- | --- | --- |
| 1 | 1.14 | 40.9 | 1.433 | 0.0757 | 159.4 |
| 2 | 1.38 | 40.8 | 1.400 | 0.0650 | 198.1 |
| 3 | 1.64 | 40.8 | 1.234 | 0.0695 | 133.1 |
| 4 | 1.80 | 40.8 | 1.019 | 0.0760 | 42.7 |
| 5 | 1.95 | 40.8 | 0.827 | 0.0742 | 27.0 |
| 6 | 2.09 | 40.8 | 0.744 | 0.0751 | 24.1 |
| 7 | 2.27 | 40.7 | 0.740 | 0.0803 | 19.8 |
| 8 | 2.38 | 40.6 | 0.707 | 0.0872 | 16.6 |
| 9 | 2.50 | 40.6 | 0.716 | 0.0864 | 17.0 |
| 10 | 2.61 | 40.5 | 0.701 | 0.0885 | 14.9 |
| 11 | 2.75 | 40.5 | 0.605 | 0.0964 | 10.4 |
| 12 | 2.89 | 40.4 | 0.431 | 0.1034 | 5.0 |
| 13 | 3.02 | 40.3 | 0.434 | 0.1196 | 5.2 |
| 14 | 3.15 | 40.3 | 0.434 | 0.1188 | 4.7 |
| 15 | 3.30 | 40.2 | 0.566 | 0.1597 | 5.6 |
| 16 | 3.47 | 40.1 | 0.402 | 0.1409 | 3.3 |
| 17 | 3.57 | 40.0 | 0.523 | 0.1479 | 5.3 |
| 18 | 3.72 | 39.9 | 0.456 | 0.1523 | 4.6 |
| 19 | 3.92 | 39.8 | 0.560 | 0.2274 | 3.9 |
| 20 | 4.12 | 39.7 | 0.677 | 0.2105 | 5.8 |
| 21 | 4.30 | 39.5 | 0.485 | 0.2047 | 3.2 |
| 22 | 4.56 | 39.4 | 0.516 | 0.2098 | 3.6 |
| 23 | 4.78 | 39.2 | 0.489 | 0.2351 | 2.6 |
| 24 | 5.15 | 38.9 | 0.295 | 0.2562 | 0.9 |
| 25 | 5.31 | 38.8 | 0.356 | 0.2590 | 1.2 |
| 26 | 5.53 | 38.6 | 0.376 | 0.2834 | 1.3 |
| 27 | 5.78 | 38.3 | 0.449 | 0.3016 | 1.7 |
| 28 | 6.10 | 38.0 | 0.604 | 0.3043 | 3.1 |
| 29 | 6.42 | 37.7 | 0.744 | 0.3256 | 4.2 |
| 30 | 6.73 | 37.4 | 0.779 | 0.3145 | 4.5 |
| 31 | 7.06 | 37.0 | 0.682 | 0.3054 | 3.5 |
| 32 | 7.39 | 36.7 | 0.740 | 0.3043 | 4.3 |
| 33 | 7.79 | 36.2 | 0.919 | 0.3065 | 6.6 |
| 34 | 8.07 | 35.9 | 0.711 | 0.3400 | 3.7 |
| 35 | 8.33 | 35.5 | 0.589 | 0.3261 | 2.7 |
| 36 | 8.54 | 35.3 | 1.011 | 0.3089 | 7.8 |
| 37 | 8.99 | 34.7 | 0.596 | 0.2732 | 2.9 |
| 38 | 9.21 | 34.4 | 0.613 | 0.2703 | 3.4 |
| 39 | 9.74 | 33.7 | 0.581 | 0.3244 | 2.4 |
| 40 | 9.98 | 33.4 | 0.646 | 0.3052 | 3.2 |
| 41 | 10.28 | 33.0 | 0.695 | 0.2839 | 4.4 |
| 42 | 10.53 | 32.6 | 0.521 | 0.2998 | 2.3 |
| 43 | 10.94 | 32.1 | 0.708 | 0.2652 | 3.8 |
| 44 | 11.30 | 31.6 | 0.616 | 0.2059 | 3.6 |
| 45 | 11.67 | 31.0 | 0.611 | 0.2524 | 3.3 |
| 46 | 11.91 | 30.7 | 0.514 | 0.2356 | 2.5 |
| 47 | 12.20 | 30.2 | 0.554 | 0.2125 | 3.2 |
| 48 | 12.43 | 29.9 | 0.388 | 0.2215 | 1.5 |
| 49 | 12.64 | 29.6 | 0.475 | 0.2323 | 1.9 |
| 50 | 12.90 | 29.2 | 0.548 | 0.2563 | 2.1 |
| 51 | 13.32 | 28.6 | 0.533 | 0.2688 | 2.3 |
| 52 | 14.09 | 27.4 | 0.434 | 0.2782 | 1.2 |
| 53 | 16.25 | 24.1 | 0.464 | 0.5425 | 0.6 |
| 54 | 16.72 | 23.4 | 0.884 | 0.6305 | 2.4 |
| 55 | 19.15 | 19.8 | 0.707 | 0.5593 | 1.1 |
| 56 | 19.52 | 19.3 | 0.781 | 0.4590 | 1.9 |
| 57 | 20.72 | 17.7 | 2.254 | 0.6028 | 10.5 |
| 58 | 21.79 | 16.3 | 0.831 | 0.4926 | 1.7 |
| 59 | 22.10 | 15.9 | 0.898 | 0.3976 | 2.3 |
| 60 | 22.49 | 15.4 | 0.969 | 0.3556 | 3.3 |
| 61 | 23.07 | 14.7 | 0.750 | 0.2691 | 2.3 |
| 62 | 23.51 | 14.2 | 0.526 | 0.2870 | 2.3 |
| 63 | 24.04 | 13.6 | 1.688 | 0.3784 | 12.0 |
| 64 | 26.09 | 11.4 | 0.735 | 0.2786 | 1.5 |
| 65 | 26.61 | 10.9 | 0.640 | 0.2796 | 1.1 |
| 66 | 27.02 | 10.5 | 0.507 | 0.2811 | 0.6 |

The heat capacity comes to 2.14 MJ/(m³ K), and the last column to 0.849 W/(m K). The mean mode moves at 0.68 km/s and has a width of 0.23 THz, against a mean spacing between branches of 27.24/66 = 0.41 THz. Weighted by the particle conductivity, the median speed is 1.89 km/s, the median lifetime 3.0 ps and the median mean free path 5.3 nm.

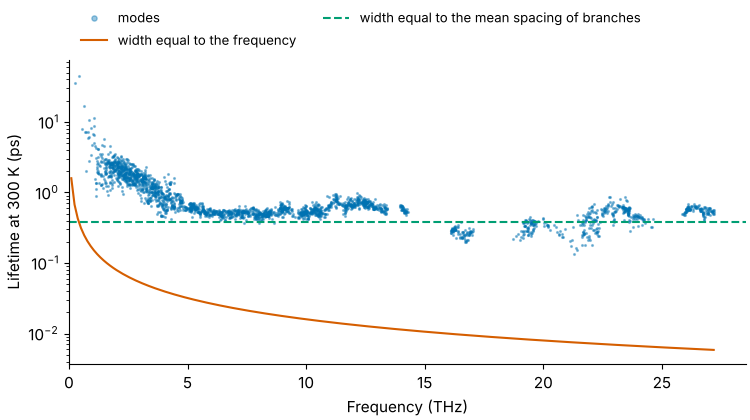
The lifetimes at 300 K of 2,500 modes of S5, picked at random from the mesh's distinct wave vectors. Modes below the dashed line overlap their neighbours, as do some above it where branches crowd. Below the solid line a mode would hardly oscillate, and none of those drawn lies there.

#### The conductivity

Conductivities are in W/(m K). x, y and z are the Cartesian axes in which the conventional cell's unit vectors are a = (1.000, 0.000, 0.000), b = (0.000, 1.000, 0.000), c = (−0.299, 0.000, 0.954).

| T (K) | xx | yy | zz | yz | xz | xy | Mean as particles | Mean between branches | Mean in total | Width ÷ frequency, capped at 100%, mean by heat capacity |
| --- | --- | --- | --- | --- | --- | --- | --- | --- | --- | --- |
| 50 | 5.323 | 7.860 | 4.263 | 0.000 | −0.241 | 0.000 | 5.777 | 0.038 | 5.815 | 0.5% |
| 100 | 2.448 | 3.563 | 1.789 | 0.000 | −0.076 | 0.000 | 2.463 | 0.137 | 2.600 | 1.3% |
| 150 | 1.758 | 2.546 | 1.242 | 0.000 | −0.037 | 0.000 | 1.618 | 0.231 | 1.849 | 1.9% |
| 200 | 1.471 | 2.119 | 1.021 | 0.000 | −0.019 | 0.000 | 1.228 | 0.309 | 1.537 | 2.5% |
| 300 | 1.231 | 1.745 | 0.842 | 0.000 | −0.003 | 0.000 | 0.849 | 0.424 | 1.273 | 3.7% |
| 400 | 1.127 | 1.568 | 0.771 | 0.000 | 0.004 | 0.000 | 0.656 | 0.500 | 1.155 | 4.8% |
| 500 | 1.066 | 1.460 | 0.737 | 0.000 | 0.008 | 0.000 | 0.535 | 0.553 | 1.088 | 5.9% |
| 600 | 1.025 | 1.385 | 0.719 | 0.000 | 0.011 | 0.000 | 0.451 | 0.591 | 1.043 | 7.0% |
| 750 | 0.984 | 1.305 | 0.707 | 0.000 | 0.013 | 0.000 | 0.365 | 0.633 | 0.999 | 8.7% |
| 900 | 0.956 | 1.249 | 0.704 | 0.000 | 0.014 | 0.000 | 0.307 | 0.663 | 0.970 | 10.4% |

At 300 K the principal values are 0.842, 1.23 and 1.74, and the terms between branches give 33% of the mean. From 300 to 600 K the mean goes as T to the power −0.29, where particles with a classical heat capacity would give −1. The value at 50 K hangs on few modes, and is the least sure.

With the heat capacity C, the mean conductivity gives the diffusivity κ/C, which sets how fast a change of temperature spreads, and the effusivity √(κC), which sets how much heat a surface takes up.

| T (K) | κ (W/(m K)) | C (MJ/(m³ K)) | Diffusivity (mm²/s) | Effusivity (W √s/(m² K)) |
| --- | --- | --- | --- | --- |
| 100 | 2.60 | 1.13 | 2.30 | 1710 |
| 300 | 1.27 | 2.14 | 0.595 | 1650 |
| 600 | 1.04 | 2.52 | 0.413 | 1620 |

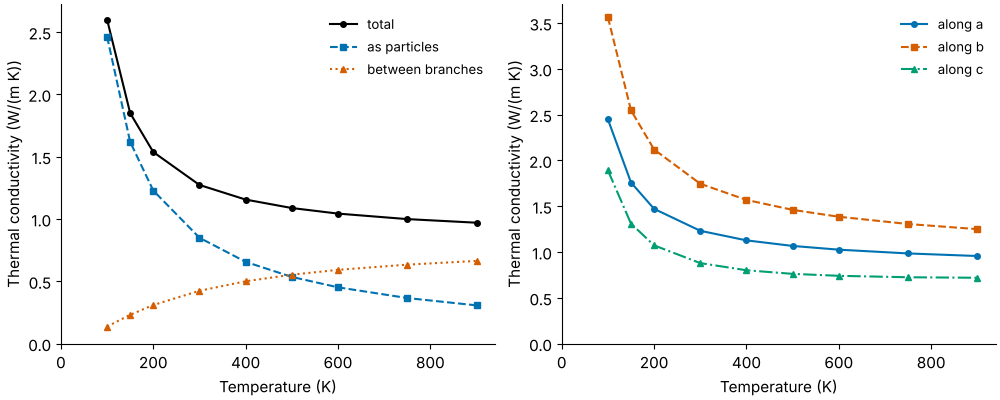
The lattice's thermal conductivity of S5, from the first run (on a mesh, with Lorentzian lines), as the mean over directions with its two parts (left), and in total along the conventional cell's axes (right).

#### Which phonons carry it

| Frequency (THz) | Particle conductivity at 300 K (mW/(m K)) |
| --- | --- |
| 0.00 to 1.36 | 412.1 |
| 1.36 to 2.72 | 242.8 |
| 2.72 to 4.08 | 48.1 |
| 4.08 to 5.44 | 15.3 |
| 5.44 to 6.80 | 13.4 |
| 6.80 to 8.16 | 18.6 |
| 8.16 to 9.53 | 17.8 |
| 9.53 to 10.89 | 13.1 |
| 10.89 to 12.25 | 14.9 |
| 12.25 to 13.61 | 8.5 |
| 13.61 to 14.97 | 1.2 |
| 14.97 to 16.33 | 0.5 |
| 16.33 to 17.69 | 2.5 |
| 17.69 to 19.05 | 0.3 |
| 19.05 to 20.41 | 4.8 |
| 20.41 to 21.77 | 9.5 |
| 21.77 to 23.13 | 7.5 |
| 23.13 to 24.49 | 13.8 |
| 24.49 to 25.86 | 1.3 |
| 25.86 to 27.22 | 3.2 |

| Mean free path up to (nm) | Share of the particle conductivity |
| --- | --- |
| 0.24 | 1.0% |
| 0.48 | 6.8% |
| 0.96 | 17.9% |
| 1.9 | 29.1% |
| 3.9 | 43.4% |
| 7.7 | 54.5% |
| 15 | 67.0% |
| 31 | 81.4% |
| 62 | 95.0% |

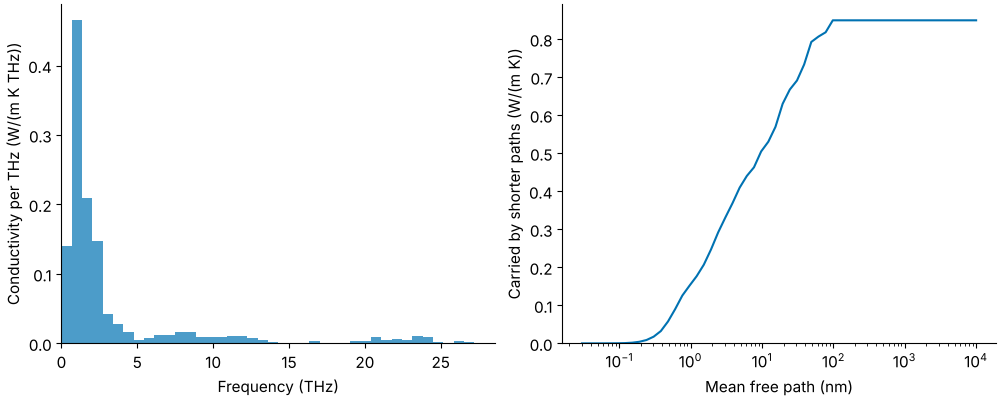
Which phonons of S5 carry the particle part of the conductivity at 300 K, by frequency (left) and accumulated over mean free path (right). Half of it comes from under 1.4 THz, and half from paths shorter than 5.3 nm.

Walls a distance L apart add a rate of about v/L to each mode. This is the mean conductivity with them, taking the terms between branches as unchanged, beside that of an isotopically pure crystal.

| T (K) | Large crystal | L = 10 nm | L = 30 nm | L = 100 nm | L = 1,000 nm | No isotopes |
| --- | --- | --- | --- | --- | --- | --- |
| 100 | 2.60 | 0.946 | 1.40 | 1.90 | 2.47 | 2.61 |
| 300 | 1.27 | 0.928 | 1.07 | 1.18 | 1.26 | 1.27 |
| 600 | 1.04 | 0.916 | 0.976 | 1.02 | 1.04 | 1.04 |

#### Convergence

At 300 K, as means over directions in W/(m K):

| Run | Wave vectors | Range of the constants (Å) | As particles | Between branches | Total |
| --- | --- | --- | --- | --- | --- |
| Main | 336 | 5.19 | 0.849 | 0.424 | 1.273 |
| Coarser mesh | 120 | 5.19 | 0.736 | 0.418 | 1.155 |
| Coarser mesh and shorter range | 120 | 4.25 | 0.761 | 0.416 | 1.177 |

The runs' differences give an error bar on the mean at 300 K. Where the finer mesh gives more, what a mesh misses is taken to go as its spacing.

| Source | Arithmetic | Change (W/(m K)) |
| --- | --- | --- |
| Mesh, carried on to an endless one | (1.273 − 1.155)/(∛(336/120) − 1) | 0.288 |
| Range of the constants | 1.177 − 1.155 | 0.022 |

The root of the sum of their squares is 0.289 W/(m K).

A finite mesh misses the longest sound waves, and relaxation times treat collisions that keep the crystal momentum as if they resisted the flow. Both tend to make the value too low, and leaving out four-phonon scattering and defects makes it too high.

### The polymorph's values

At 300 K the mean is 1.3 ± 0.3 W/(m K). That bar is the mean's alone, and covers the mesh and the range of the third-order constants, but those constants weren't tested against DFT for S5. It doesn't cover the harmonic supercell's size, four-phonon scattering, the shift of frequencies with temperature or defects, which may matter more.

At 300 K S5 conducts 1.23, 1.74 and 0.879 W/(m K) along its conventional axes a, b and c. Half of its particle part comes from mean free paths under 5.3 nm, and grains of 30 nm would bring the mean down to 1.07 W/(m K).

For Ba in S5 42% of the rms force isn't harmonic at 600 K, so that element's motion is rough from there. No separate long-range electric term is added to the phonons, so the splitting of longitudinal from transverse optical modes is missing at Γ and rough near it. The values are for a perfect crystal, and assume that the phase survives at each temperature.



## Powder patterns and thermal motion of polymorph S5

DFT here is VASP in r²SCAN+rVV10.

The phonons here are calculated in the learned interatomic potential that was used for the structure search.

A powder pattern is how a laboratory would recognise the phase. The lines' places follow from the cell by Bragg's law, λ = 2d sin θ, and their strengths from the structure factor F = Σ f·exp(−2π² g·U·g)·exp(2πi g·r), summed over the atoms. Here g is the reciprocal vector of length 1/d, r an atom's place, U its tensor of mean square displacements, and f its scattering strength. For X-rays f starts at the atomic number and falls with sin θ/λ, and for neutrons it's a fixed length, which doesn't grow with the atomic number. Both come from standard tables for neutral, natural atoms. The wavelength is set to λ = 1.5406 Å (copper Kα₁) throughout.

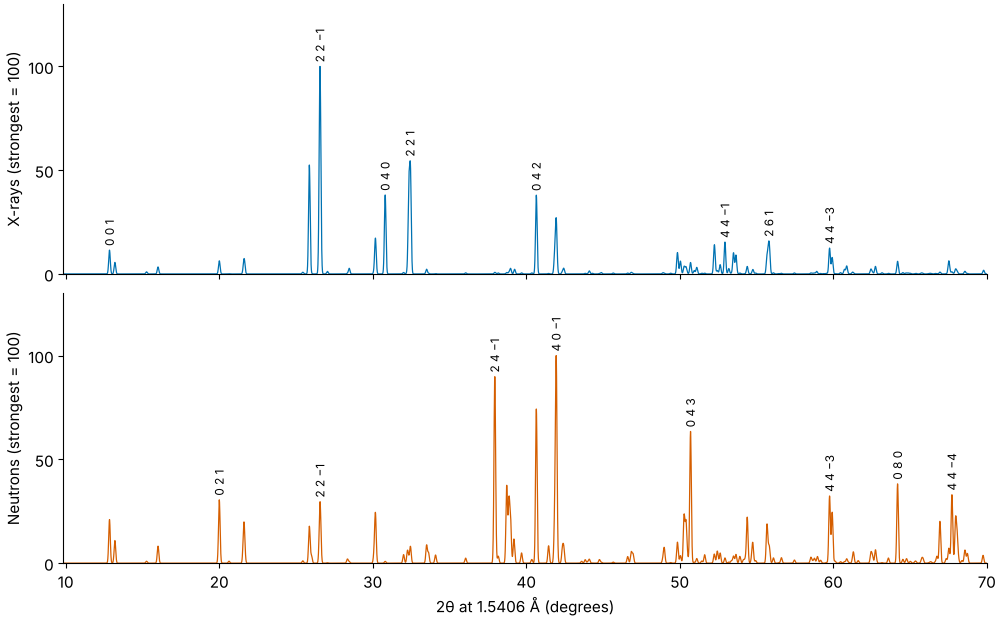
The calculated powder pattern of S5, for X-rays (top) and neutrons (bottom). Lines are given a full width of 0.12°, and some strong peaks are labelled, in the conventional cell of S5, by the reflection that adds the most at their top.

### Polymorph S5

DFT's static cell, in Cm, has a = 8.517, b = 11.575 and c = 7.174 Å, with α = 90.0°, β = 107.3° and γ = 90.0°. The thermal strain comes from the learned potential's phonons in twelve strained cells. To first order it is the elastic compliance times Σ E·γ/V, where E is a mode's energy with its zero-point part, γ its Grüneisen tensor and V the volume. At 300 K that gives 1.06%, 0.21% and 0.63% along a, b and c. The cell then has a = 8.608, b = 11.599 and c = 7.219 Å, with α = 90.0°, β = 107.6° and γ = 90.0°, which is 1.7% larger in volume. The fractional coordinates are left as DFT's.

#### Thermal motion

An atom of mass m has U = Σ E·e·e*/(m·ω²), averaged over the mesh's wave vectors and summed over the branches, where E is a mode's energy with its zero-point part and e the atom's part of its eigenvector. These come from the learned potential's harmonic phonons, on a mesh of 8×10×10. A finite mesh misses a little of the longest waves' motion. At 300 K the distinct sites have the following, in Å², with B = 8π²U for the mean.

| Element and Wyckoff letter | x | y | z | Least U | Middle | Greatest | Mean U | B |
| --- | --- | --- | --- | --- | --- | --- | --- | --- |
| O b | 0.7199 | 0.1285 | 0.1376 | 0.0056 | 0.0103 | 0.0208 | 0.0122 | 0.96 |
| O b | 0.1825 | 0.1286 | 0.7908 | 0.0054 | 0.0113 | 0.0210 | 0.0126 | 0.99 |
| O b | 0.4546 | 0.2692 | 0.9551 | 0.0083 | 0.0105 | 0.0153 | 0.0114 | 0.90 |
| O b | 0.2671 | 0.8546 | 0.1685 | 0.0061 | 0.0090 | 0.0187 | 0.0113 | 0.89 |
| O b | 0.6337 | 0.8558 | 0.7460 | 0.0059 | 0.0126 | 0.0262 | 0.0149 | 1.18 |
| O a | 0.3394 | 0.0000 | 0.6048 | 0.0053 | 0.0120 | 0.0192 | 0.0122 | 0.96 |
| O a | 0.9122 | 0.0000 | 0.6500 | 0.0061 | 0.0135 | 0.0158 | 0.0118 | 0.93 |
| O b | 0.5519 | 0.3817 | 0.4055 | 0.0060 | 0.0097 | 0.0104 | 0.0087 | 0.69 |
| Sn a | 0.5725 | 0.0000 | 0.5647 | 0.0049 | 0.0053 | 0.0077 | 0.0060 | 0.47 |
| Ba a | 0.9567 | 0.0000 | 0.0610 | 0.0071 | 0.0082 | 0.0114 | 0.0089 | 0.70 |
| Ba a | 0.4418 | 0.0000 | 0.0190 | 0.0063 | 0.0088 | 0.0097 | 0.0082 | 0.65 |
| Ba b | 0.3220 | 0.7404 | 0.5176 | 0.0076 | 0.0093 | 0.0109 | 0.0093 | 0.73 |
| W a | 0.1026 | 0.0000 | 0.5783 | 0.0045 | 0.0054 | 0.0057 | 0.0052 | 0.41 |
| W b | 0.6695 | 0.2531 | 0.9754 | 0.0043 | 0.0058 | 0.0074 | 0.0058 | 0.46 |

| T (K) | Mean U of O | Mean U of Sn | Mean U of Ba | Mean U of W |
| --- | --- | --- | --- | --- |
| 0 | 0.0037 | 0.0012 | 0.0014 | 0.0009 |
| 100 | 0.0054 | 0.0023 | 0.0032 | 0.0020 |
| 200 | 0.0085 | 0.0041 | 0.0060 | 0.0038 |
| 300 | 0.0119 | 0.0060 | 0.0089 | 0.0056 |
| 400 | 0.0154 | 0.0079 | 0.0118 | 0.0074 |
| 600 | 0.0226 | 0.0118 | 0.0177 | 0.0111 |
| 900 | 0.0335 | 0.0176 | 0.0265 | 0.0166 |

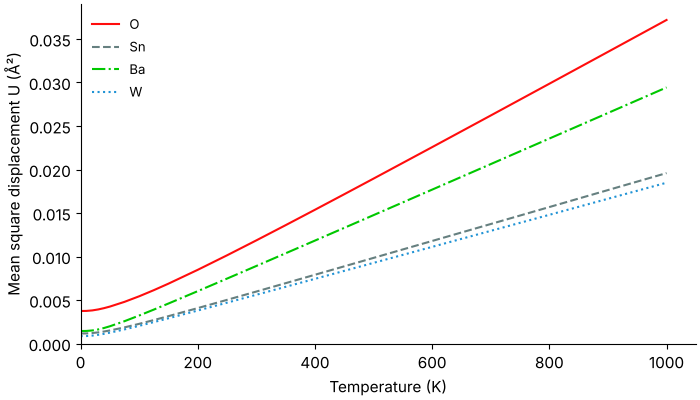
The harmonic mean square displacement along one direction in S5, averaged over directions and over each element's atoms. What remains at 0 K is zero-point motion.

#### The strongest X-ray line, worked through

For 2 2 −1, d = 3.3546 Å, so 2θ = 26.55° and sin θ/λ = 0.1490 per Å. Each element's sum is over its atoms in the calculated cell of 22, and holds their phases and thermal factors.

| Element | f (electrons) | Sum, real part | Imaginary part |
| --- | --- | --- | --- |
| O | 6.49 | 0.338 | 1.370 |
| Sn | 43.36 | −0.866 | −0.478 |
| Ba | 47.90 | −0.131 | −2.925 |
| W | 66.22 | 0.602 | −2.203 |

Adding f times each sum gives |F| = 297.8 electrons. The line's strength is |F|² times the number of equivalent reflections, 4, times the Lorentz and polarisation factor (1 + cos²2θ)/(sin²θ·cos θ) = 35.1. Neutrons have the same form without the factor 1 + cos²2θ.

#### Lines

From 2θ = 3.1° to 70°, 134 distinct reflections reach 1% of the strongest for X-rays or for neutrons. Reflections that overlap are listed apart.

| h k l | d (Å) | 2θ (°) | Equivalents | X-ray F (electrons) | X-ray strength (strongest = 100) | Neutron F (fm) | Neutron strength (strongest = 100) |
| --- | --- | --- | --- | --- | --- | --- | --- |
| 0 0 1 | 6.8820 | 12.85 | 2 | 83.7 | 17.6 | 16.1 | 23.8 |
| 1 1 0 | 6.6991 | 13.21 | 4 | 42.3 | 8.5 | 8.4 | 12.3 |
| 0 2 0 | 5.7993 | 15.27 | 2 | 29.6 | 1.6 | 4.0 | 1.0 |
| 1 1 −1 | 5.5296 | 16.02 | 4 | 40.1 | 5.2 | 8.9 | 9.3 |
| 0 2 1 | 4.4347 | 20.01 | 4 | 69.1 | 9.7 | 21.2 | 34.5 |
| 1 1 1 | 4.2998 | 20.64 | 4 | 9.2 | 0.2 | 3.8 | 1.1 |
| 2 0 −1 | 4.1125 | 21.59 | 2 | 73.6 | 4.7 | 20.4 | 13.8 |
| 2 0 0 | 4.1031 | 21.64 | 2 | 96.4 | 8.0 | 18.8 | 11.5 |
| 1 3 0 | 3.4975 | 25.45 | 4 | 31.9 | 1.3 | 5.1 | 1.3 |
| 0 0 2 | 3.4410 | 25.87 | 2 | 367.9 | 80.6 | 29.4 | 20.1 |
| 1 1 −2 | 3.4228 | 26.01 | 4 | 14.6 | 0.3 | 9.3 | 4.0 |
| 2 2 −1 | 3.3546 | 26.55 | 4 | 297.8 | 100.0 | 20.6 | 18.8 |
| 2 2 0 | 3.3495 | 26.59 | 4 | 242.0 | 65.8 | 19.9 | 17.5 |
| 1 3 −1 | 3.2938 | 27.05 | 4 | 41.5 | 1.9 | 2.3 | 0.2 |
| 2 0 −2 | 3.1453 | 28.35 | 2 | 29.9 | 0.4 | 10.7 | 2.2 |
| 2 0 1 | 3.1327 | 28.47 | 2 | 92.3 | 4.1 | 6.5 | 0.8 |
| 1 3 1 | 2.9675 | 30.09 | 4 | 39.1 | 1.3 | 11.4 | 4.6 |
| 0 2 2 | 2.9593 | 30.18 | 4 | 174.7 | 26.2 | 27.6 | 26.5 |
| 0 4 0 | 2.8996 | 30.81 | 2 | 377.3 | 58.4 | 7.6 | 1.0 |
| 1 1 2 | 2.7937 | 32.01 | 4 | 37.6 | 1.1 | 12.2 | 4.7 |
| 3 1 −1 | 2.7723 | 32.26 | 4 | 48.5 | 1.7 | 14.8 | 6.7 |
| 2 2 −2 | 2.7648 | 32.35 | 4 | 289.1 | 61.7 | 7.7 | 1.8 |
| 2 2 1 | 2.7563 | 32.46 | 4 | 314.9 | 72.7 | 17.2 | 9.0 |
| 0 4 1 | 2.6721 | 33.51 | 4 | 71.2 | 3.5 | 18.5 | 9.7 |
| 3 1 0 | 2.6624 | 33.64 | 4 | 25.9 | 0.5 | 13.9 | 5.5 |
| 1 3 −2 | 2.6277 | 34.09 | 4 | 20.8 | 0.3 | 12.7 | 4.4 |
| 3 1 −2 | 2.4893 | 36.05 | 4 | 37.7 | 0.8 | 10.5 | 2.7 |
| 2 4 −1 | 2.3698 | 37.94 | 4 | 25.4 | 0.3 | 48.2 | 52.9 |
| 2 4 0 | 2.3680 | 37.97 | 4 | 41.4 | 0.9 | 48.4 | 53.3 |
| 1 1 −3 | 2.3555 | 38.18 | 4 | 38.1 | 0.7 | 13.0 | 3.8 |
| 2 0 −3 | 2.3233 | 38.73 | 2 | 66.2 | 1.1 | 61.8 | 41.9 |
| 2 0 2 | 2.3148 | 38.87 | 2 | 68.5 | 1.2 | 55.0 | 32.9 |
| 1 3 2 | 2.3088 | 38.98 | 4 | 90.2 | 4.0 | 32.4 | 22.8 |
| 3 3 −1 | 2.2967 | 39.19 | 4 | 3.4 | 0.0 | 23.9 | 12.3 |
| 0 0 3 | 2.2940 | 39.24 | 2 | 119.2 | 3.4 | 11.0 | 1.3 |
| 3 1 1 | 2.2688 | 39.69 | 4 | 41.0 | 0.8 | 16.3 | 5.6 |
| 3 3 0 | 2.2330 | 40.36 | 4 | 26.5 | 0.3 | 9.1 | 1.7 |
| 0 4 2 | 2.2173 | 40.66 | 4 | 360.9 | 58.3 | 64.7 | 84.1 |
| 1 5 −1 | 2.1764 | 41.46 | 4 | 29.0 | 0.4 | 22.1 | 9.5 |
| 2 2 −3 | 2.1566 | 41.85 | 4 | 179.8 | 13.6 | 34.1 | 22.2 |
| 4 0 −1 | 2.1520 | 41.95 | 2 | 414.3 | 35.8 | 102.6 | 100.0 |
| 2 2 2 | 2.1499 | 41.99 | 4 | 107.1 | 4.8 | 26.3 | 13.1 |
| 0 2 3 | 2.1332 | 42.34 | 4 | 37.8 | 0.6 | 8.7 | 1.4 |
| 2 4 −2 | 2.1319 | 42.36 | 4 | 47.5 | 0.9 | 18.6 | 6.5 |
| 2 4 1 | 2.1280 | 42.44 | 4 | 96.0 | 3.7 | 18.6 | 6.4 |
| 3 3 −2 | 2.1279 | 42.45 | 4 | 20.7 | 0.2 | 8.1 | 1.2 |
| 3 1 −3 | 2.0634 | 43.84 | 4 | 34.7 | 0.5 | 10.4 | 1.9 |
| 4 0 0 | 2.0516 | 44.11 | 2 | 109.8 | 2.2 | 15.6 | 2.1 |
| 1 1 3 | 2.0228 | 44.77 | 4 | 28.4 | 0.3 | 10.7 | 1.9 |
| 4 2 −1 | 2.0176 | 44.89 | 4 | 53.5 | 1.0 | 5.2 | 0.4 |
| 1 5 −2 | 1.9471 | 46.61 | 4 | 43.7 | 0.6 | 15.1 | 3.6 |
| 4 2 −2 | 1.9380 | 46.84 | 4 | 59.0 | 1.1 | 19.4 | 5.9 |
| 4 2 0 | 1.9341 | 46.94 | 4 | 34.9 | 0.4 | 11.6 | 2.1 |
| 0 6 0 | 1.9331 | 46.97 | 2 | 1.0 | 0.0 | 19.4 | 2.9 |
| 0 6 1 | 1.8611 | 48.90 | 4 | 53.9 | 0.9 | 11.8 | 2.0 |
| 3 1 2 | 1.8580 | 48.99 | 4 | 34.6 | 0.4 | 23.6 | 8.1 |
| 4 0 −3 | 1.8279 | 49.85 | 2 | 334.6 | 15.8 | 40.3 | 11.4 |
| 4 0 1 | 1.8213 | 50.04 | 2 | 260.4 | 9.5 | 24.2 | 4.1 |
| 1 3 3 | 1.8141 | 50.25 | 4 | 19.6 | 0.1 | 14.9 | 3.1 |
| 2 4 −3 | 1.8131 | 50.28 | 4 | 139.1 | 5.4 | 40.6 | 22.9 |
| 2 4 2 | 1.8091 | 50.40 | 4 | 134.4 | 5.0 | 39.0 | 21.1 |
| 1 5 2 | 1.8062 | 50.49 | 4 | 44.3 | 0.5 | 18.0 | 4.5 |
| 3 5 −1 | 1.8004 | 50.66 | 4 | 32.5 | 0.3 | 16.0 | 3.5 |
| 0 4 3 | 1.7991 | 50.70 | 4 | 174.3 | 8.3 | 71.0 | 69.2 |
| 2 0 −4 | 1.7912 | 50.94 | 2 | 136.5 | 2.5 | 8.5 | 0.5 |
| 2 0 3 | 1.7858 | 51.11 | 2 | 190.9 | 4.9 | 19.3 | 2.5 |
| 1 1 −4 | 1.7752 | 51.43 | 4 | 45.7 | 0.5 | 9.3 | 1.2 |
| 3 5 0 | 1.7692 | 51.62 | 4 | 49.0 | 0.6 | 18.5 | 4.6 |
| 2 6 −1 | 1.7495 | 52.25 | 4 | 232.8 | 13.8 | 18.9 | 4.7 |
| 2 6 0 | 1.7487 | 52.27 | 4 | 182.2 | 8.4 | 4.8 | 0.3 |
| 4 2 −3 | 1.7433 | 52.45 | 4 | 98.9 | 2.5 | 22.5 | 6.6 |
| 4 2 1 | 1.7376 | 52.63 | 4 | 165.9 | 6.9 | 20.7 | 5.5 |
| 4 4 −1 | 1.7281 | 52.94 | 4 | 309.4 | 23.6 | 14.9 | 2.8 |
| 0 0 4 | 1.7205 | 53.19 | 2 | 181.0 | 4.0 | 9.5 | 0.6 |
| 3 5 −2 | 1.7155 | 53.36 | 4 | 44.0 | 0.5 | 9.9 | 1.2 |
| 2 2 −4 | 1.7114 | 53.50 | 4 | 254.6 | 15.6 | 17.5 | 3.8 |
| 2 2 3 | 1.7067 | 53.66 | 4 | 241.2 | 13.9 | 19.5 | 4.8 |
| 5 1 −1 | 1.6993 | 53.91 | 4 | 53.3 | 0.7 | 17.3 | 3.7 |
| 3 3 2 | 1.6923 | 54.15 | 4 | 1.9 | 0.0 | 12.2 | 1.8 |
| 3 1 −4 | 1.6889 | 54.27 | 4 | 24.8 | 0.1 | 13.8 | 2.3 |
| 0 6 2 | 1.6853 | 54.39 | 4 | 154.7 | 5.5 | 45.2 | 25.0 |
| 4 4 −2 | 1.6773 | 54.68 | 4 | 23.2 | 0.1 | 10.9 | 1.4 |
| 5 1 −2 | 1.6755 | 54.74 | 4 | 49.1 | 0.5 | 22.6 | 6.2 |
| 4 4 0 | 1.6748 | 54.77 | 4 | 110.4 | 2.8 | 20.5 | 5.1 |
| 1 5 −3 | 1.6698 | 54.94 | 4 | 54.6 | 0.7 | 10.7 | 1.4 |
| 0 2 4 | 1.6494 | 55.68 | 4 | 230.1 | 11.6 | 41.7 | 20.5 |
| 2 6 −2 | 1.6469 | 55.77 | 4 | 249.2 | 13.6 | 18.8 | 4.2 |
| 2 6 1 | 1.6451 | 55.84 | 4 | 271.0 | 16.0 | 24.8 | 7.2 |
| 3 5 1 | 1.6381 | 56.10 | 4 | 62.1 | 0.8 | 15.7 | 2.9 |
| 1 7 0 | 1.6242 | 56.62 | 4 | 40.4 | 0.3 | 15.2 | 2.7 |
| 1 7 −1 | 1.6023 | 57.47 | 4 | 59.5 | 0.7 | 12.3 | 1.7 |
| 1 1 4 | 1.5755 | 58.54 | 4 | 60.4 | 0.7 | 17.1 | 3.2 |
| 4 0 −4 | 1.5726 | 58.66 | 2 | 66.6 | 0.4 | 13.7 | 1.0 |
| 5 3 −1 | 1.5698 | 58.77 | 4 | 59.7 | 0.7 | 15.5 | 2.6 |
| 4 0 2 | 1.5664 | 58.91 | 2 | 135.7 | 1.8 | 9.7 | 0.5 |
| 5 1 −3 | 1.5650 | 58.97 | 4 | 33.6 | 0.2 | 17.6 | 3.3 |
| 1 7 1 | 1.5600 | 59.18 | 4 | 42.1 | 0.3 | 11.8 | 1.5 |
| 4 4 −3 | 1.5463 | 59.76 | 4 | 319.2 | 19.1 | 58.8 | 36.5 |
| 4 4 1 | 1.5423 | 59.93 | 4 | 255.4 | 12.1 | 51.3 | 27.7 |
| 1 5 3 | 1.5379 | 60.11 | 4 | 28.3 | 0.1 | 10.2 | 1.1 |
| 2 4 −4 | 1.5239 | 60.73 | 4 | 136.5 | 3.4 | 9.1 | 0.9 |
| 2 4 3 | 1.5205 | 60.87 | 4 | 181.1 | 5.9 | 15.1 | 2.3 |
| 4 2 2 | 1.5122 | 61.25 | 4 | 78.9 | 1.1 | 9.7 | 1.0 |
| 5 3 0 | 1.5108 | 61.31 | 4 | 52.2 | 0.5 | 23.7 | 5.7 |
| 1 7 −2 | 1.5039 | 61.62 | 4 | 5.5 | 0.0 | 11.8 | 1.4 |
| 2 6 −3 | 1.4860 | 62.45 | 4 | 137.2 | 3.2 | 21.2 | 4.5 |
| 5 1 1 | 1.4854 | 62.48 | 4 | 46.4 | 0.4 | 11.6 | 1.3 |
| 2 6 2 | 1.4838 | 62.55 | 4 | 84.4 | 1.2 | 19.3 | 3.7 |
| 0 4 4 | 1.4796 | 62.75 | 4 | 181.1 | 5.5 | 26.7 | 7.0 |
| 5 3 −3 | 1.4621 | 63.58 | 4 | 13.4 | 0.0 | 15.3 | 2.3 |
| 0 8 0 | 1.4498 | 64.19 | 2 | 342.3 | 9.4 | 95.4 | 43.3 |
| 2 0 −5 | 1.4429 | 64.53 | 2 | 111.5 | 1.0 | 21.0 | 2.1 |
| 4 6 −1 | 1.4381 | 64.78 | 4 | 49.6 | 0.4 | 15.5 | 2.2 |
| 1 1 −5 | 1.4189 | 65.76 | 4 | 35.9 | 0.2 | 11.6 | 1.2 |
| 0 8 1 | 1.4187 | 65.77 | 4 | 55.8 | 0.5 | 11.1 | 1.1 |
| 3 7 0 | 1.4172 | 65.85 | 4 | 32.4 | 0.2 | 15.0 | 2.1 |
| 2 2 −5 | 1.4002 | 66.75 | 4 | 36.9 | 0.2 | 20.3 | 3.7 |
| 2 2 4 | 1.3969 | 66.93 | 4 | 15.8 | 0.0 | 14.2 | 1.8 |
| 5 3 1 | 1.3966 | 66.95 | 4 | 95.8 | 1.3 | 48.5 | 21.1 |
| 3 7 −2 | 1.3892 | 67.35 | 4 | 28.2 | 0.1 | 16.6 | 2.5 |
| 6 2 −2 | 1.3861 | 67.52 | 4 | 245.1 | 8.6 | 28.8 | 7.3 |
| 6 2 −1 | 1.3851 | 67.58 | 4 | 118.4 | 2.0 | 12.9 | 1.5 |
| 4 4 −4 | 1.3824 | 67.73 | 4 | 103.4 | 1.5 | 65.0 | 37.2 |
| 5 5 −1 | 1.3805 | 67.83 | 4 | 39.7 | 0.2 | 10.8 | 1.0 |
| 4 4 2 | 1.3781 | 67.97 | 4 | 155.8 | 3.4 | 51.1 | 22.9 |
| 0 0 5 | 1.3764 | 68.06 | 2 | 162.3 | 1.9 | 57.3 | 14.4 |
| 3 5 −4 | 1.3749 | 68.15 | 4 | 27.4 | 0.1 | 15.5 | 2.1 |
| 6 0 −3 | 1.3708 | 68.38 | 2 | 19.6 | 0.0 | 17.7 | 1.4 |
| 5 5 −2 | 1.3677 | 68.56 | 4 | 7.6 | 0.0 | 16.6 | 2.4 |
| 2 8 −1 | 1.3673 | 68.58 | 4 | 52.5 | 0.4 | 15.7 | 2.1 |
| 2 8 0 | 1.3670 | 68.60 | 4 | 75.2 | 0.8 | 16.8 | 2.5 |
| 1 7 −3 | 1.3646 | 68.74 | 4 | 54.4 | 0.4 | 24.5 | 5.2 |
| 3 7 1 | 1.3471 | 69.76 | 4 | 25.6 | 0.1 | 22.4 | 4.2 |
| 4 0 −5 | 1.3465 | 69.79 | 2 | 199.9 | 2.7 | 1.2 | 0.0 |

### Limits

As a test, six supercells were drawn from the harmonic phonons' own distribution of displacements, with zero-point motion. This is the rms force that the harmonic constants miss in them, as a share of the whole, at the first of 100, 300 and 600 K where it passes 40%. The test's supercell is smaller than the phonons', and has harmonic constants of its own. A large share need not shift an element's mean frequency much.

| T (K) | All atoms of S5 | O | Sn | Ba | W |
| --- | --- | --- | --- | --- | --- |
| 600 | 33% | 35% | 34% | 42% | 28% |

Texture, absorption, anomalous scattering and diffuse scattering are left out. For Ba in S5 42% of the rms force isn't harmonic at 600 K, so that element's motion is rough from there. No separate long-range electric term is added to the phonons, so the splitting of longitudinal from transverse optical modes is missing at Γ and rough near it.

## Local structure and the atoms' vibrations of polymorph S5

The phonons here are calculated in the learned interatomic potential that was used for the structure search.

Total scattering and X-ray absorption fine structure see distances between atoms, blurred by vibration. Neighbours tend to move together, so the blur is less than their separate motions would give. For two atoms joined by the unit vector d, the mean square relative displacement is σ² = d·U₁·d + d·U₂·d − 2⟨(d·u₁)(d·u₂)⟩, where U is an atom's own mean square displacement and the last term is summed over all the phonons with their phases.

### Polymorph S5

The phonons are the learned potential's, from a supercell of 2926 atoms and a mesh of 8×10×10 wave vectors. Distances are those of its static structure, with no thermal expansion.

#### Near contacts

Each row is a set of contacts that symmetry makes equal, in the first shell of its two elements. Two elements are listed if their shortest distance is within 1.25 times the larger of their nearest-neighbour distances. A shell ends at the widest gap in their distances that begins within 1.35 times the shortest. σ² is in Å². The last column is the share of the two atoms' separate motion at 300 K that their moving together removes.

| Pair | Length (Å) | In the primitive cell | σ² at 20 K | σ² at 100 K | σ² at 200 K | σ² at 300 K | σ² at 450 K | σ² at 600 K | Correlation |
| --- | --- | --- | --- | --- | --- | --- | --- | --- | --- |
| Sn–O | 2.068 | 1 | 0.0024 | 0.0027 | 0.0033 | 0.0041 | 0.0055 | 0.0070 | 67% |
| Sn–O | 2.075 | 2 | 0.0025 | 0.0026 | 0.0031 | 0.0038 | 0.0050 | 0.0063 | 67% |
| Ba–O | 2.679 | 2 | 0.0040 | 0.0048 | 0.0067 | 0.0090 | 0.0128 | 0.0168 | 50% |
| Ba–O | 2.683 | 2 | 0.0046 | 0.0056 | 0.0082 | 0.0113 | 0.0162 | 0.0212 | 51% |
| Ba–O | 2.704 | 2 | 0.0043 | 0.0050 | 0.0070 | 0.0095 | 0.0135 | 0.0177 | 46% |
| Ba–O | 2.730 | 2 | 0.0044 | 0.0054 | 0.0078 | 0.0107 | 0.0153 | 0.0201 | 40% |
| Ba–O | 2.732 | 2 | 0.0044 | 0.0053 | 0.0075 | 0.0103 | 0.0147 | 0.0192 | 45% |
| Ba–O | 2.740 | 2 | 0.0046 | 0.0056 | 0.0082 | 0.0112 | 0.0161 | 0.0211 | 39% |
| Ba–O | 2.742 | 2 | 0.0044 | 0.0053 | 0.0075 | 0.0103 | 0.0147 | 0.0193 | 44% |
| Ba–O | 2.754 | 2 | 0.0045 | 0.0057 | 0.0085 | 0.0118 | 0.0170 | 0.0223 | 40% |
| Ba–O | 2.761 | 2 | 0.0044 | 0.0052 | 0.0074 | 0.0101 | 0.0144 | 0.0189 | 43% |
| Ba–O | 2.803 | 2 | 0.0054 | 0.0068 | 0.0105 | 0.0146 | 0.0212 | 0.0279 | 38% |
| Ba–O | 2.816 | 1 | 0.0051 | 0.0063 | 0.0093 | 0.0129 | 0.0186 | 0.0244 | 38% |
| Ba–O | 2.824 | 1 | 0.0047 | 0.0060 | 0.0091 | 0.0127 | 0.0183 | 0.0240 | 35% |
| Ba–O | 2.946 | 2 | 0.0070 | 0.0118 | 0.0204 | 0.0295 | 0.0435 | 0.0577 | 4% |
| Ba–O | 2.949 | 2 | 0.0068 | 0.0106 | 0.0180 | 0.0260 | 0.0382 | 0.0506 | 10% |
| Ba–O | 2.953 | 2 | 0.0070 | 0.0105 | 0.0176 | 0.0253 | 0.0372 | 0.0492 | 20% |
| Ba–O | 2.959 | 2 | 0.0063 | 0.0091 | 0.0148 | 0.0212 | 0.0310 | 0.0410 | 15% |
| Ba–O | 2.964 | 2 | 0.0056 | 0.0077 | 0.0121 | 0.0171 | 0.0249 | 0.0329 | 29% |
| Ba–O | 3.031 | 2 | 0.0068 | 0.0102 | 0.0171 | 0.0245 | 0.0360 | 0.0476 | 15% |
| Ba–O | 3.052 | 2 | 0.0072 | 0.0118 | 0.0202 | 0.0292 | 0.0431 | 0.0571 | −1% |
| Ba–O | 3.156 | 2 | 0.0057 | 0.0084 | 0.0136 | 0.0193 | 0.0282 | 0.0373 | 7% |
| Ba–O | 3.347 | 2 | 0.0067 | 0.0108 | 0.0183 | 0.0263 | 0.0387 | 0.0512 | 0% |
| Ba–O | 3.368 | 2 | 0.0055 | 0.0081 | 0.0131 | 0.0186 | 0.0272 | 0.0359 | 10% |
| Ba–O | 3.442 | 2 | 0.0084 | 0.0149 | 0.0263 | 0.0384 | 0.0568 | 0.0754 | −12% |
| Ba–O | 3.446 | 2 | 0.0071 | 0.0117 | 0.0200 | 0.0290 | 0.0428 | 0.0567 | 0% |
| W–O | 1.800 | 2 | 0.0015 | 0.0015 | 0.0015 | 0.0016 | 0.0019 | 0.0022 | 90% |
| W–O | 1.802 | 2 | 0.0015 | 0.0015 | 0.0015 | 0.0016 | 0.0019 | 0.0022 | 86% |
| W–O | 1.811 | 2 | 0.0015 | 0.0015 | 0.0016 | 0.0017 | 0.0020 | 0.0023 | 85% |
| W–O | 1.813 | 2 | 0.0015 | 0.0015 | 0.0016 | 0.0017 | 0.0020 | 0.0023 | 84% |
| W–O | 1.832 | 1 | 0.0016 | 0.0017 | 0.0017 | 0.0019 | 0.0022 | 0.0026 | 84% |
| W–O | 1.924 | 2 | 0.0019 | 0.0020 | 0.0023 | 0.0026 | 0.0034 | 0.0042 | 76% |
| W–O | 1.968 | 1 | 0.0021 | 0.0022 | 0.0025 | 0.0029 | 0.0038 | 0.0047 | 71% |
| W–O | 2.039 | 2 | 0.0024 | 0.0026 | 0.0032 | 0.0040 | 0.0053 | 0.0067 | 68% |
| W–O | 2.105 | 2 | 0.0026 | 0.0030 | 0.0040 | 0.0051 | 0.0071 | 0.0091 | 54% |

Where a shell is narrow, a measurement sees its thermal σ² and the static variance of its lengths added together. By kind, and split at any gap of over 0.2 Å, these are:

| Pair | Contacts in the primitive cell | Mean length (Å) | Static variance (Å²) | Thermal σ² at 20 K (Å²) | At 300 K | Range of lengths (Å) | Range of σ² at 300 K |
| --- | --- | --- | --- | --- | --- | --- | --- |
| Sn–O | 3 | 2.073 | 0.0000 | 0.0025 | 0.0039 | 2.068 to 2.075 | 0.0038 to 0.0041 |
| Ba–O | 46 | 2.946 | 0.0600 | 0.0057 | 0.0185 | 2.679 to 3.446 | 0.0090 to 0.0384 |
| W–O | 16 | 1.899 | 0.0127 | 0.0019 | 0.0026 | 1.800 to 2.105 | 0.0016 to 0.0051 |

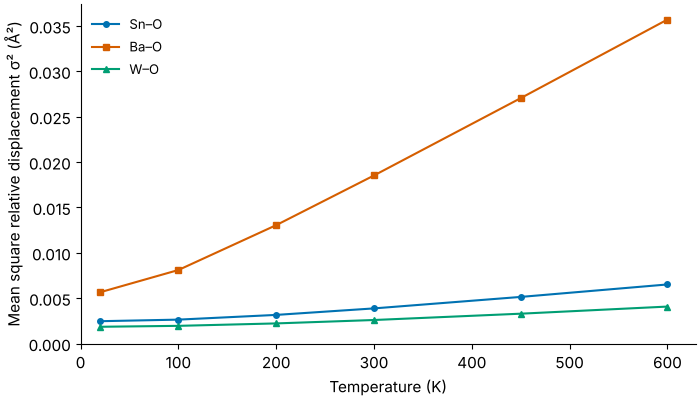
The mean σ² of each kind of near contact in S5. A stiff bond has a small value that rises slowly.

#### Pair distribution

Every pair within 13.5 Å adds a Gaussian of variance σ² at its distance. With ρᵢⱼ(r) the pairs of two elements per Å and per atom, each counted from both of its atoms, ρ the atoms per Å³ and w an element's weight, G(r) = Σ wᵢ·wⱼ·ρᵢⱼ(r)/(⟨w⟩²·r) − 4πr·ρ. Here ρ = 1/15.256. For X-rays w is taken as the atomic number, and for neutrons it is the natural element's scattering length in pymatgen's table. At 300 K, in 1/Å²:

| r (Å) | X-rays | neutrons |
| --- | --- | --- |
| 1.20 | −0.99 | −0.99 |
| 1.30 | −1.07 | −1.07 |
| 1.40 | −1.15 | −1.15 |
| 1.50 | −1.24 | −1.24 |
| 1.60 | −1.32 | −1.32 |
| 1.70 | −1.28 | −1.26 |
| 1.80 | 1.82 | 2.41 |
| 1.90 | −0.55 | −0.35 |
| 2.00 | −0.51 | −0.07 |
| 2.10 | −0.68 | −0.08 |
| 2.20 | −1.58 | −1.49 |
| 2.30 | −1.83 | −1.81 |
| 2.40 | −1.81 | −1.73 |
| 2.50 | −1.65 | −0.89 |
| 2.60 | −1.02 | 1.76 |
| 2.70 | −0.24 | 4.27 |
| 2.80 | −0.33 | 4.33 |
| 2.90 | −1.03 | 2.23 |
| 3.00 | −1.54 | 0.33 |
| 3.10 | −1.88 | −0.80 |
| 3.20 | −2.12 | −1.27 |
| 3.30 | −2.20 | −1.33 |
| 3.40 | −1.19 | −1.25 |
| 3.50 | 3.57 | −0.69 |
| 3.60 | 7.92 | 0.00 |
| 3.70 | 5.58 | −0.09 |
| 3.80 | 2.01 | −0.60 |
| 3.90 | 1.16 | −0.71 |
| 4.00 | 1.70 | −0.58 |
| 4.10 | 0.52 | −0.69 |
| 4.20 | −0.01 | −0.75 |
| 4.30 | 0.08 | −0.46 |
| 4.40 | −0.30 | 0.01 |
| 4.50 | −0.38 | 0.33 |
| 4.60 | −0.53 | 0.13 |
| 4.70 | −0.85 | −0.12 |
| 4.80 | −0.82 | 0.24 |
| 4.90 | −0.82 | 0.61 |
| 5.00 | −1.16 | 0.78 |
| 5.10 | −1.45 | 1.12 |
| 5.20 | −1.21 | 1.26 |
| 5.30 | −0.37 | 0.94 |
| 5.40 | −0.26 | 0.55 |
| 5.50 | −0.37 | 0.29 |
| 5.60 | 0.57 | 0.24 |
| 5.70 | 1.04 | 0.32 |
| 5.80 | 0.85 | 0.13 |
| 5.90 | −0.22 | −0.57 |
| 6.00 | −1.28 | −1.07 |
| 6.10 | −1.53 | −1.12 |
| 6.20 | −2.04 | −1.05 |
| 6.30 | −2.34 | −1.01 |
| 6.40 | −2.60 | −1.01 |
| 6.50 | −2.92 | −1.07 |
| 6.60 | −2.72 | −1.20 |
| 6.70 | −1.32 | −1.17 |
| 6.80 | 1.50 | −0.90 |
| 6.90 | 4.13 | −0.46 |
| 7.00 | 5.53 | 0.57 |
| 7.10 | 8.31 | 2.42 |
| 7.20 | 7.86 | 3.26 |
| 7.30 | 1.68 | 2.16 |
| 7.40 | −2.19 | 1.20 |
| 7.50 | −2.83 | 1.09 |
| 7.60 | −2.33 | 0.96 |
| 7.70 | −1.89 | 0.54 |
| 7.80 | −1.63 | −0.09 |
| 7.90 | −0.91 | −0.86 |
| 8.00 | −0.22 | −1.38 |

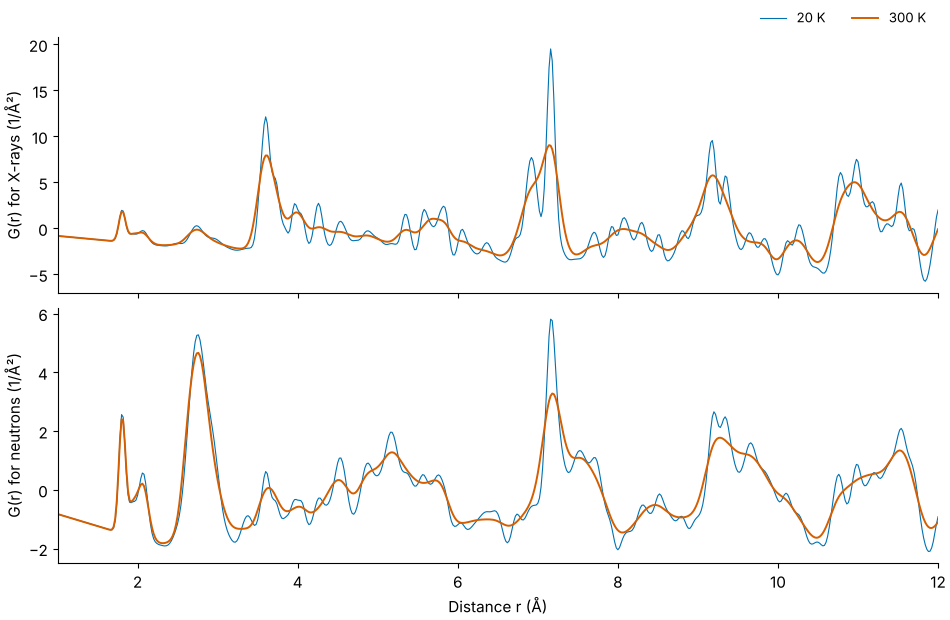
The reduced pair distribution function of S5 at 20 and 300 K, weighted for X-rays and for neutrons. The peaks' widths come from harmonic vibration alone, with no instrument's blur.

#### Kinetic energies and isotopes

An atom's kinetic energy K is half of its share of every mode's energy, and its mean force constant is its mass times its mean square angular frequency. K exceeds the classical 3kT/2 by an amount that, when hot, goes as the force constant over the mass, so among one element's sites the stiffest draws the heavy isotopes most. Modes too soft to count elsewhere are given their classical energy here. For a nominal isotope one unit heavier than the element's mean mass m, whether or not it has one, ln β = (K/kT − 3/2)/(m + 1), to first order in the mass. For the first site below at 300 K that is (55.452/25.852 − 1.5)/(16.00 + 1) = 37.94×10⁻³. Between two phases at equilibrium the difference of their 1000 ln β is the vibrational part of the fractionation, per thousand. In the heaviest elements the nucleus's size matters more.

| Element | Atoms | Nearest neighbour (Å) | K at 20 K (meV) | K at 300 K | K at 600 K | Force constant (N/m) | 1000 ln β at 300 K | At 600 K |
| --- | --- | --- | --- | --- | --- | --- | --- | --- |
| O | 2 | 1.813 | 41.632 | 55.452 | 86.903 | 248 | 37.94 | 10.63 |
| O | 2 | 1.924 | 39.935 | 54.010 | 85.975 | 222 | 34.66 | 9.58 |
| O | 2 | 1.800 | 42.381 | 55.838 | 87.127 | 255 | 38.82 | 10.89 |
| O | 2 | 1.811 | 41.576 | 55.308 | 86.784 | 245 | 37.61 | 10.50 |
| O | 2 | 2.039 | 33.886 | 50.052 | 83.644 | 159 | 25.66 | 6.93 |
| O | 1 | 1.968 | 36.708 | 51.861 | 84.713 | 188 | 29.77 | 8.14 |
| O | 1 | 1.832 | 38.731 | 53.459 | 85.687 | 215 | 33.41 | 9.25 |
| O | 2 | 1.802 | 43.694 | 56.356 | 87.391 | 261 | 40.00 | 11.19 |
| Sn | 1 | 2.068 | 14.789 | 41.112 | 78.760 | 229 | 0.75 | 0.19 |
| Ba | 1 | 2.683 | 9.883 | 39.798 | 78.073 | 113 | 0.29 | 0.07 |
| Ba | 1 | 2.679 | 10.145 | 39.829 | 78.088 | 116 | 0.29 | 0.07 |
| Ba | 2 | 2.732 | 9.001 | 39.595 | 77.970 | 91 | 0.23 | 0.06 |
| W | 1 | 1.802 | 18.439 | 43.485 | 80.110 | 769 | 0.99 | 0.27 |
| W | 2 | 1.800 | 18.202 | 43.583 | 80.175 | 790 | 1.01 | 0.27 |

### Limits

As a test, six supercells were drawn from the harmonic phonons' own distribution of displacements, with zero-point motion. This is the rms force that the harmonic constants miss in them, as a share of the whole, at the first of 100, 300 and 600 K where it passes 40%. The test's supercell is smaller than the phonons', and has harmonic constants of its own. A large share need not shift an element's mean frequency much.

| T (K) | All atoms of S5 | O | Sn | Ba | W |
| --- | --- | --- | --- | --- | --- |
| 600 | 33% | 35% | 34% | 42% | 28% |

The motion is harmonic, so the peaks are symmetric. These values have no error bar of their own. For Ba in S5 42% of the rms force isn't harmonic at 600 K, so that element's motion is rough from there. No separate long-range electric term is added to the phonons, so the splitting of longitudinal from transverse optical modes is missing at Γ and rough near it.

## Optical properties of Ba4SnW3O14 in polymorph S5

It is one ordered structure, in space group Cm.

#### Set-up

The cell has 22 atoms, and these vectors in Å, which fix the axes x, y and z and all fractional coordinates: a₁ = (-2.1322, 0.0000, 6.8497); a₂ = (4.2587, -5.7874, 0.0011); a₃ = (4.2587, 5.7874, 0.0011). The ground state is that of r²SCAN+rVV10 in VASP, at 600 eV on a 4×4×4 mesh, with 180 valence electrons.

(This output is printed above, under “Charges and bonding of Ba4SnW3O14 in polymorph S5”.)

Its density was then held while many empty bands were found on other meshes. ε₂ is the sum of the squared dipoles of all the vertical transitions at each energy, integrated by tetrahedra, and ε₁ follows from it by the Kramers–Kronig relation. This treats electrons and holes as independent, so it has no excitons, no local fields and no transitions that need a phonon. These are the optical run's main settings.

```
ENCUT = 600
NBANDS = 198
ISMEAR = -5
SIGMA = 0.03
METAGGA = R2SCAN
LUSE_VDW = True
BPARAM = 11.95
CPARAM = 0.0093
ICHARG = 11
LOPTICS = True
OMEGAMAX = 120
NEDOS = 12001
CSHIFT = 1e-06
```

#### Convergence

On the 3×3×3 mesh VASP's real part begins with the static tensor:

```
  frequency dependent      REAL DIELECTRIC FUNCTION (independent particle, no local field effects) density-density
     E(ev)        X           Y           Z          XY          YZ          ZX
    0.000000    4.573954    4.990180    4.558253   -0.000000   -0.000000    0.073541
```

On the 4×4×4 mesh VASP's real part begins with the static tensor:

```
  frequency dependent      REAL DIELECTRIC FUNCTION (independent particle, no local field effects) density-density
     E(ev)        X           Y           Z          XY          YZ          ZX
    0.000000    4.564522    4.992127    4.553942   -0.000000   -0.000000    0.074472
```

| Mesh | Distinct points | Bands | Complete to (eV) | Least direct gap (eV) | ε₁(0) along x | Along y | Along z | Mean |
| --- | --- | --- | --- | --- | --- | --- | --- | --- |
| 3×3×3 | 10 | 200 | 20.62 | 3.235 | 4.574 | 4.990 | 4.558 | 4.707 |
| 4×4×4 | 24 | 200 | 20.38 | 3.202 | 4.564 | 4.992 | 4.554 | 4.704 |

A run is complete up to its top band's lowest level, measured from the valence top. VASP rounds the number of bands up to suit its processors, so two meshes can have unlike numbers. The finer mesh is the one used from here on. As a check, the static limit was also summed directly from the dipoles at the mesh's points, as ε = 1 + (8π e²/V) Σ w r²/ΔE, where r² is the squared dipole as a mean over x, y and z, with e² = 14.400 eV Å, V = 337.67 Å³ and w each point's weight with its spins. That gives 4.702, against 4.704 from VASP. Up to 18 eV, where both runs are complete, this sum is 4.313 on the coarser mesh and 4.313 on the finer. The table shows how this sum and the oscillator strengths build up with the transitions' energy.

| Up to (eV) | ε₁(0) so far | Electrons' worth of strength |
| --- | --- | --- |
| 4 | 1.193 | 0.65 |
| 5 | 1.616 | 2.87 |
| 6 | 2.443 | 8.94 |
| 7 | 2.759 | 12.11 |
| 8 | 2.977 | 15.12 |
| 9 | 3.258 | 20.12 |
| 10 | 3.533 | 26.19 |
| 11 | 3.750 | 31.99 |
| 12 | 3.907 | 37.07 |
| 14 | 4.100 | 44.91 |
| 16 | 4.199 | 50.30 |
| 18 | 4.313 | 58.58 |
| 20 | 4.516 | 76.44 |
| 22 | 4.607 | 86.20 |
| 24 | 4.646 | 91.10 |
| 26 | 4.660 | 93.22 |
| 28 | 4.666 | 94.42 |
| 30 | 4.671 | 95.31 |
| all | 4.702 | 110.14 |

A complete set of bands would give about the cell's 180 electrons, so 70 are missing, all in transitions above 20.38 eV. One electron's strength at the energy ΔE adds (4π e² ħ²/mV)/ΔE² = 4.08 eV²/ΔE² to the static permittivity. So the permittivity here is too low, by at most 70 × 4.08/20.38² = 0.69, and by less as far as those transitions lie higher.

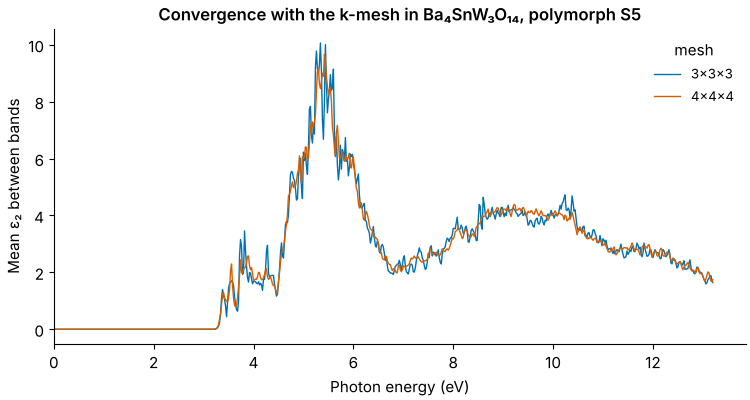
The mean ε₂ of transitions between bands on each k-mesh, as calculated, with no shift and no further smoothing.

#### The gap

The band edges were sought on the finer mesh and in a further run at the held density, at Γ and at the band edges' own points. These are VASP's levels in eV round the gap, where the edges and the least direct gap lie.

```
 k-point     1 :       0.5000    0.0000    0.0000
  band No.  band energies     occupation
     89       3.7697      2.00000
     90       4.4767      2.00000
     91       7.6783      0.00000
     92       8.0550      0.00000
 k-point     2 :       0.0000    0.0000    0.0000
  band No.  band energies     occupation
     89       3.7005      2.00000
     90       4.0650      2.00000
     91       7.4925      0.00000
     92       7.9504      0.00000
```

So r²SCAN+rVV10 has the valence top at (0.5, 0, 0) and the conduction bottom at Γ, and its gap is 7.4925 − 4.4767 = 3.016 eV. The least direct gap is 3.202 eV, at (0.5, 0, 0).

A semilocal functional tends to make gaps too narrow, so the levels were calculated again in the hybrid HSE06. A gap needs fewer k-points than a spectrum does. It was run at 500 eV on a 2×2×2 mesh, with the band edges' own points added at no weight where the mesh lacks them. r²SCAN was run first with the same settings and no rVV10, to give the starting orbitals and a gap to compare with.

```
 k-point     2 :       0.5000    0.0000    0.0000
  band No.  band energies     occupation
     89       3.7905      2.00000
     90       4.4982      2.00000
     91       7.7053      0.00000
     92       8.0817      0.00000
 k-point     1 :       0.0000    0.0000    0.0000
  band No.  band energies     occupation
     89       3.7212      2.00000
     90       4.0921      2.00000
     91       7.5204      0.00000
     92       7.9753      0.00000
```

Its gap is 7.5204 − 4.4982 = 3.022 eV, and its least direct gap among these few points 3.207 eV. The hybrid then took these settings and cycles.

```
ENCUT = 500
NBANDS = 112
GGA = PE
LHFCALC = True
HFSCREEN = 0.20787
PRECFOCK = Fast
```

```
       N       E                     dE             d eps       ncg     rms          rms(c)
DAV:   1    -0.223349977307E+03   -0.22335E+03   -0.60097E+00  1984   0.129E+01    0.935E+01
DAV:   2    -0.223381703346E+03   -0.31726E-01   -0.40487E-01  2536   0.454E+00    0.101E+02
DAV:   3    -0.223360224998E+03    0.21478E-01   -0.45917E-02  2384   0.121E+00    0.846E+01
DAV:   4    -0.223356368641E+03    0.38564E-02   -0.15933E-02  2504   0.643E-01    0.663E+01
DAV:   5    -0.223355239054E+03    0.11296E-02   -0.35890E-03  1944   0.368E-01    0.498E+01
DAV:   6    -0.223354756713E+03    0.48234E-03   -0.98009E-04  1136   0.283E-01    0.374E+01
DAV:   7    -0.223354660736E+03    0.95978E-04   -0.11824E-03  1168   0.344E-01
   1 F= -.22335466E+03 E0= -.22335466E+03  d E =-.395231E-32
```

These are its levels at every point that was run.

```
 k-point     1 :       0.0000    0.0000    0.0000
  band No.  band energies     occupation
     89       2.9796      2.00000
     90       3.6516      2.00000
     91       7.8052      0.00000
     92       8.2927      0.00000
 k-point     2 :       0.5000    0.0000    0.0000
  band No.  band energies     occupation
     89       3.0480      2.00000
     90       4.0790      2.00000
     91       7.9949      0.00000
     92       8.4095      0.00000
 k-point     3 :       0.0000    0.5000    0.0000
  band No.  band energies     occupation
     89       2.8976      2.00000
     90       3.8623      2.00000
     91       8.1340      0.00000
     92       8.2513      0.00000
 k-point     4 :       0.5000    0.5000    0.0000
  band No.  band energies     occupation
     89       2.9183      2.00000
     90       3.9966      2.00000
     91       8.1675      0.00000
     92       8.3123      0.00000
 k-point     5 :       0.0000    0.5000    0.5000
  band No.  band energies     occupation
     89       3.0821      2.00000
     90       4.0365      2.00000
     91       8.0157      0.00000
     92       8.0227      0.00000
 k-point     6 :       0.5000    0.5000    0.5000
  band No.  band energies     occupation
     89       3.0515      2.00000
     90       3.9062      2.00000
     91       8.0052      0.00000
     92       8.2446      0.00000
```

The valence top lies at (0.5, 0, 0) and the conduction bottom at Γ, so the gap is 7.8052 − 4.0790 = 3.726 eV. Among these points the least direct gap is 3.916 eV, at (0.5, 0, 0). At the same settings the hybrid thus changes the gap by +0.704 eV. Those settings, with no rVV10, a lower cutoff and fewer points, take the gap from r²SCAN+rVV10's 3.016 to 3.022 eV, which no error bar here covers. Against the gap of the spectrum's own bands, HSE06's lies 3.7262 − 3.0158 = 0.7104 eV higher. Moving all their empty levels up by that puts their least direct gap at 3.202 + 0.710 = 3.91 eV.

For an error bar both were run again on a 1×1×1 mesh. First r²SCAN, then HSE06:

```
 k-point     2 :       0.5000    0.0000    0.0000
  band No.  band energies     occupation
     89       3.8094      2.00000
     90       4.4900      0.00000
     91       7.6838      0.00000
     92       8.0684      0.00000
 k-point     1 :       0.0000    0.0000    0.0000
  band No.  band energies     occupation
     89       3.7378      2.00000
     90       4.0921      2.00000
     91       7.4971      0.00000
     92       7.9617      0.00000
```

```
 k-point     2 :       0.5000    0.0000    0.0000
  band No.  band energies     occupation
     89       3.0112      2.00000
     90       4.0366      0.00000
     91       7.9798      0.00000
     92       8.3902      0.00000
 k-point     1 :       0.0000    0.0000    0.0000
  band No.  band energies     occupation
     89       2.9403      2.00000
     90       3.5660      2.00000
     91       7.8350      0.00000
     92       8.3180      0.00000
```

Filled bands are counted from the number of electrons, so the lower half of each point's levels is filled. VASP prints other occupations for some, since it smears them, and points of no weight don't set its Fermi level.

Here the gaps are 7.4971 − 4.4900 = 3.007 eV and 7.8350 − 4.0366 = 3.798 eV, so the hybrid's change is +0.791 eV. HSE06's gaps on the two meshes differ by |3.7262 − 3.7984| = 0.0722 eV.

Heavy atoms' orbitals make up part of the band edges, so r²SCAN was also run with spinors and spin–orbit coupling, self-consistently on a 2×2×2 mesh with the band edges' own points added. Without the coupling it gave edges that are already printed above. These are the edges with it, where each level holds one electron.

```
 k-point     2 :       0.5000    0.0000    0.0000
  band No.  band energies     occupation
    177       3.7887      1.00000
    178       3.7887      1.00000
    179       4.4990      1.00000
    180       4.4990      1.00000
    181       7.6217      0.00000
    182       7.6217      0.00000
    183       7.9381      0.00000
    184       7.9381      0.00000
 k-point     1 :       0.0000    0.0000    0.0000
  band No.  band energies     occupation
    177       3.7191      1.00000
    178       3.7191      1.00000
    179       4.0920      1.00000
    180       4.0920      1.00000
    181       7.4506      0.00000
    182       7.4506      0.00000
    183       7.8524      0.00000
    184       7.8524      0.00000
```

The gap goes from 7.5204 − 4.4982 = 3.022 eV to 7.4506 − 4.4990 = 2.952 eV, a change of -0.071 eV. Added to HSE06's gap, that gives 3.66 eV. The spectrum below leaves the coupling out.

#### Which transitions are allowed

A transition's oscillator strength along an axis is f = ΔE |r|² / (ħ²/2m), with r the dipole between its two states, read from VASP's file WAVEDER. It is added up over degenerate levels, for one spin. ħ²/2m is 3.810 eV Å². Here and below, physical constants are CODATA's. V1 is the highest filled band and C1 the lowest empty one. Here a transition counts as allowed if f reaches 0.05 along some axis, as forbidden if it stays under 0.001, and as weak in between. These are the lowest at the points of the further run, among those from at most the 11 highest filled bands to at most the 7 lowest empty ones, with r²SCAN+rVV10's own energies.

At (0.5, 0, 0):

| ΔE (eV) | From | To | r² along x, y, z (Å²) | f along x | f along y | f along z | Kind |
| --- | --- | --- | --- | --- | --- | --- | --- |
| 3.202 | V1 (O p 60%, Sn s 16% and Sn p 12%) | C1 (W d 67% and O p 23%) | 0.0001, 0.0000, 0.0114 | 0.0001 | 0.0000 | 0.0096 | weak |
| 3.578 | V1 (O p 60%, Sn s 16% and Sn p 12%) | C2 (W d 61% and O p 29%) | 0.0000, 0.2246, 0.0000 | 0.0000 | 0.2110 | 0.0000 | allowed |
| 3.606 | V1 (O p 60%, Sn s 16% and Sn p 12%) | C3 (W d 64% and O p 29%) | 0.0380, 0.0000, 0.1140 | 0.0360 | 0.0000 | 0.1079 | allowed |
| 3.698 | V1 (O p 60%, Sn s 16% and Sn p 12%) | C4 (W d 65% and O p 19%) | 1.0993, 0.0000, 0.0096 | 1.0669 | 0.0000 | 0.0094 | allowed |
| 3.827 | V1 (O p 60%, Sn s 16% and Sn p 12%) | C5 (W d 70% and O p 21%) | 0.0087, 0.0000, 0.0473 | 0.0087 | 0.0000 | 0.0475 | weak |
| 3.840 | V1 (O p 60%, Sn s 16% and Sn p 12%) | C6 (W d 70% and O p 22%) | 0.0000, 0.0298, 0.0000 | 0.0000 | 0.0300 | 0.0000 | weak |
| 3.909 | V2 (O p 97%) | C1 (W d 67% and O p 23%) | 0.0000, 0.0310, 0.0000 | 0.0000 | 0.0318 | 0.0000 | weak |
| 4.003 | V1 (O p 60%, Sn s 16% and Sn p 12%) | C7 (W d 69% and O p 25%) | 0.0000, 0.1947, 0.0000 | 0.0000 | 0.2046 | 0.0000 | allowed |
| 4.025 | V3 (O p 95%) | C1 (W d 67% and O p 23%) | 0.0000, 0.0000, 0.0310 | 0.0000 | 0.0000 | 0.0328 | weak |
| 4.095 | V4 (O p 97%) | C1 (W d 67% and O p 23%) | 0.0000, 0.0714, 0.0000 | 0.0000 | 0.0768 | 0.0000 | allowed |
| 4.285 | V2 (O p 97%) | C2 (W d 61% and O p 29%) | 0.0003, 0.0000, 0.0018 | 0.0003 | 0.0000 | 0.0020 | weak |
| 4.313 | V2 (O p 97%) | C3 (W d 64% and O p 29%) | 0.0000, 0.0547, 0.0000 | 0.0000 | 0.0619 | 0.0000 | allowed |

At Γ:

| ΔE (eV) | From | To | r² along x, y, z (Å²) | f along x | f along y | f along z | Kind |
| --- | --- | --- | --- | --- | --- | --- | --- |
| 3.427 | V1 (O p 59%, Sn s 15% and Sn p 13%) | C1 (W d 71% and O p 19%) | 0.0094, 0.0000, 0.0070 | 0.0085 | 0.0000 | 0.0063 | weak |
| 3.792 | V2 (O p 97%) | C1 (W d 71% and O p 19%) | 0.0000, 0.0037, 0.0000 | 0.0000 | 0.0037 | 0.0000 | weak |
| 3.883 | V3 (O p 97%) | C1 (W d 71% and O p 19%) | 0.0000, 0.0365, 0.0000 | 0.0000 | 0.0372 | 0.0000 | weak |
| 3.885 | V1 (O p 59%, Sn s 15% and Sn p 13%) | C2 (W d 65% and O p 27%) | 0.0000, 0.1279, 0.0000 | 0.0000 | 0.1304 | 0.0000 | allowed |
| 3.912 | V4 (O p 96%) | C1 (W d 71% and O p 19%) | 0.0007, 0.0000, 0.0433 | 0.0007 | 0.0000 | 0.0444 | weak |
| 3.964 | V1 (O p 59%, Sn s 15% and Sn p 13%) | C3 (W d 66% and O p 28%) | 0.1515, 0.0000, 0.0305 | 0.1576 | 0.0000 | 0.0317 | allowed |
| 4.114 | V5 (O p 93%) | C1 (W d 71% and O p 19%) | 0.0028, 0.0000, 0.2342 | 0.0030 | 0.0000 | 0.2529 | allowed |
| 4.248 | V6 (O p 92%) | C1 (W d 71% and O p 19%) | 0.0000, 0.4259, 0.0000 | 0.0000 | 0.4748 | 0.0000 | allowed |
| 4.250 | V2 (O p 97%) | C2 (W d 65% and O p 27%) | 0.0002, 0.0000, 0.0033 | 0.0002 | 0.0000 | 0.0037 | weak |
| 4.256 | V1 (O p 59%, Sn s 15% and Sn p 13%) | C4 (W d 64% and O p 23%) | 0.9145, 0.0000, 0.0081 | 1.0216 | 0.0000 | 0.0090 | allowed |
| 4.321 | V7 (O p 95%) | C1 (W d 71% and O p 19%) | 0.0000, 0.1387, 0.0000 | 0.0000 | 0.1573 | 0.0000 | allowed |
| 4.329 | V2 (O p 97%) | C3 (W d 66% and O p 28%) | 0.0000, 0.0121, 0.0000 | 0.0000 | 0.0137 | 0.0000 | weak |

The lowest transition, at (0.5, 0, 0), goes from O p 60%, Sn s 16% and Sn p 12% to W d 67% and O p 23%. It is weak, with f = 0.010 along z. The lowest allowed one at the points listed lies 0.376 eV higher, at (0.5, 0, 0).

#### The spectrum

These are rows of VASP's imaginary part, every 0.1 eV and then every 0.5, on the 4×4×4 mesh, from just under the gap, before any shift.

```
  frequency dependent IMAGINARY DIELECTRIC FUNCTION (independent particle, no local field effects) density-density
     E(ev)      X         Y         Z        XY        YZ        ZX
    3.000000    0.000000    0.000000    0.000000    0.000000    0.000000    0.000000
    3.100000    0.000000    0.000000    0.000000    0.000000    0.000000    0.000000
    3.200000    0.000000    0.000000    0.000000    0.000000    0.000000    0.000000
    3.300000    0.151712    0.213264    0.079658   -0.000000   -0.000000   -0.019312
    3.400000    1.541845    2.030416    0.449593   -0.000000   -0.000000   -0.040512
    3.500000    0.242837    2.937971    0.112836   -0.000000   -0.000000    0.011903
    3.600000    0.305185    2.809303    0.136393   -0.000000   -0.000000    0.035772
    3.700000    2.449170    1.110376    0.829252   -0.000000   -0.000000    0.473792
    3.800000    4.286634    0.604443    1.536441   -0.000000    0.000000   -0.274483
    3.900000    6.055549    0.646899    1.103515   -0.000000    0.000000   -0.832760
    4.000000    3.210930    1.364168    0.588308   -0.000000    0.000000   -0.308019
    4.100000    2.759386    2.351815    0.954676   -0.000000   -0.000000    0.020030
    4.200000    1.918925    1.100847    2.369508   -0.000000   -0.000000    0.246934
    4.300000    1.678346    1.137965    2.417800   -0.000000   -0.000000    0.589682
    4.400000    0.476362    1.816580    2.211369   -0.000000   -0.000000    0.291783
    4.500000    0.320441    3.131969    1.450077   -0.000000   -0.000000    0.003220
    4.600000    0.738521    5.285863    2.549215   -0.000000   -0.000000    0.001414
    4.700000    1.948384    8.804200    3.782586   -0.000000   -0.000000    0.510939
    4.800000    2.289592    8.017450    4.382558   -0.000000   -0.000000    0.928886
    4.900000    2.783516    8.024342    5.233357   -0.000000   -0.000000    0.485335
    5.000000    2.948659    8.181178    6.363401   -0.000000   -0.000000    0.436106
    5.100000    4.048787    7.742578    6.287131   -0.000000   -0.000000    0.480763
    5.200000    6.118154    7.559268    7.463684   -0.000000   -0.000000    0.781807
    5.300000    9.158567    8.590228    9.938523   -0.000000   -0.000000    0.303640
    5.400000    8.819094    8.344002    8.585431   -0.000000   -0.000000   -0.537137
    5.500000    8.774099    8.307817    7.955226   -0.000000   -0.000000    0.375049
    5.600000    5.902158    8.247885    6.500348   -0.000000   -0.000000    0.879026
    5.700000    5.388976    7.793071    6.630592   -0.000000   -0.000000    0.518907
    5.800000    5.102089    7.355321    6.007066   -0.000000   -0.000000    0.806939
    5.900000    5.022268    6.318406    6.580103   -0.000000   -0.000000    0.047741
    6.000000    5.351643    6.152786    6.762705   -0.000000   -0.000000   -0.001402
    6.100000    3.624676    5.150414    4.395201   -0.000000   -0.000000   -0.302783
    6.200000    3.167509    4.360316    4.014882   -0.000000   -0.000000   -0.156837
    6.300000    3.655125    3.679950    4.367962   -0.000000   -0.000000    0.032781
    6.400000    3.262064    3.407541    3.225849   -0.000000   -0.000000   -0.008275
    6.500000    2.910566    3.278744    2.769848   -0.000000   -0.000000    0.215569
    6.600000    2.615179    2.829100    1.911927   -0.000000   -0.000000    0.125440
    6.700000    2.451197    2.934643    1.587880   -0.000000   -0.000000   -0.010111
    6.800000    2.661038    2.260252    1.513435   -0.000000   -0.000000    0.064612
    6.900000    2.687060    2.417697    1.656797   -0.000000   -0.000000    0.038602
    7.000000    2.766601    2.325143    1.650866   -0.000000   -0.000000    0.154537
    7.100000    2.646967    1.894658    2.201438   -0.000000   -0.000000    0.191080
    7.200000    2.947688    2.462355    2.089987   -0.000000   -0.000000    0.336598
    7.300000    3.063988    2.050865    2.580644   -0.000000   -0.000000    0.301452
    7.400000    2.942095    2.026542    2.159838   -0.000000   -0.000000    0.236686
    7.500000    3.230056    2.006418    2.415640   -0.000000   -0.000000    0.196851
    7.600000    3.366099    2.000468    2.515533   -0.000000   -0.000000   -0.087712
    7.700000    3.151244    2.300696    2.279373   -0.000000   -0.000000   -0.095282
    7.800000    3.138798    2.736509    2.519340   -0.000000   -0.000000   -0.169887
    7.900000    3.108351    2.578582    2.635840   -0.000000   -0.000000   -0.286385
    8.000000    3.708297    3.088683    2.762713   -0.000000   -0.000000   -0.171101
    8.100000    4.200988    3.498543    3.211985   -0.000000   -0.000000   -0.048747
    8.200000    3.565885    3.138294    2.914131   -0.000000   -0.000000   -0.002095
    8.300000    3.239742    3.168908    3.308025   -0.000000   -0.000000   -0.047304
    8.400000    3.250262    3.301748    3.469053   -0.000000   -0.000000   -0.089341
    8.500000    3.403497    3.906214    3.801944   -0.000000   -0.000000   -0.163728
    8.600000    4.226791    3.652172    3.906317   -0.000000   -0.000000   -0.013289
    8.700000    4.510758    4.027429    4.332314   -0.000000   -0.000000   -0.046249
    8.800000    4.454763    4.012110    3.927101   -0.000000   -0.000000    0.036071
    8.900000    4.683334    4.111280    4.036397   -0.000000   -0.000000    0.046342
    9.000000    4.846854    3.966162    3.898015   -0.000000   -0.000000   -0.061956
    9.100000    4.700491    4.063226    3.845757   -0.000000   -0.000000   -0.262146
    9.200000    4.538981    4.342798    4.006090   -0.000000   -0.000000   -0.327711
    9.300000    4.575251    4.127925    3.811157   -0.000000   -0.000000   -0.238070
    9.400000    4.677112    4.279447    3.968282   -0.000000   -0.000000   -0.266597
    9.500000    4.403787    4.258682    3.806271   -0.000000   -0.000000   -0.259290
    9.600000    4.277350    3.985151    3.948201   -0.000000   -0.000000   -0.107996
    9.700000    4.203026    3.942445    4.060728   -0.000000   -0.000000   -0.140266
    9.800000    4.121332    3.756712    4.098325   -0.000000   -0.000000   -0.301412
    9.900000    3.637955    3.884862    3.954161   -0.000000   -0.000000   -0.129883
   10.000000    3.374556    4.437314    4.152283   -0.000000   -0.000000   -0.163924
   10.100000    3.305938    4.543261    4.268360   -0.000000   -0.000000   -0.323283
   10.200000    3.431373    4.254416    4.320056   -0.000000   -0.000000   -0.135182
   10.300000    3.495713    4.000863    4.023301   -0.000000   -0.000000   -0.164464
   10.400000    3.670102    4.166796    3.970312   -0.000000   -0.000000    0.037485
   10.500000    3.253054    3.602843    3.525161   -0.000000   -0.000000   -0.143580
   10.600000    3.336626    3.618939    3.463695   -0.000000   -0.000000   -0.052810
   10.700000    3.014988    3.033230    3.450398   -0.000000   -0.000000   -0.089160
   10.800000    3.191556    2.882126    3.318523   -0.000000   -0.000000   -0.028734
   10.900000    3.057761    3.112018    3.112537   -0.000000   -0.000000    0.170515
   11.000000    2.739767    3.018528    3.122282   -0.000000   -0.000000   -0.020569
   11.100000    2.618042    2.818034    2.797426   -0.000000   -0.000000    0.001034
   11.200000    2.539246    3.024173    2.846793   -0.000000   -0.000000    0.266113
   11.300000    2.547329    2.939129    2.670702   -0.000000   -0.000000    0.042212
   11.400000    2.708511    3.021284    2.716256   -0.000000   -0.000000    0.039977
   11.500000    2.441506    3.055595    2.830254   -0.000000   -0.000000    0.096647
   11.600000    2.638844    3.044794    3.138522   -0.000000   -0.000000    0.126176
   11.700000    2.530644    3.022711    2.894153   -0.000000   -0.000000    0.120004
   11.800000    2.508221    3.250719    3.057146   -0.000000   -0.000000    0.093206
   11.900000    2.828112    3.167032    2.871394   -0.000000   -0.000000    0.220283
   12.000000    2.266139    3.056055    2.626929   -0.000000   -0.000000    0.088162
   12.100000    2.279705    3.033102    2.469108   -0.000000   -0.000000    0.123216
   12.200000    2.346827    2.889140    2.447718   -0.000000   -0.000000    0.223959
   12.300000    2.604587    2.949624    2.506357   -0.000000   -0.000000    0.178840
   12.400000    2.268550    2.751273    2.277025   -0.000000   -0.000000    0.087254
   12.500000    2.147122    2.580375    2.217603   -0.000000   -0.000000    0.039352
   12.600000    1.939393    2.284727    1.964334   -0.000000   -0.000000   -0.049906
   12.700000    2.301024    2.525768    2.317923   -0.000000   -0.000000   -0.067523
   12.800000    1.848963    2.331127    2.046146   -0.000000   -0.000000   -0.008024
   12.900000    1.949895    2.425872    2.127286   -0.000000   -0.000000   -0.053977
   13.000000    1.772397    1.917965    1.894833   -0.000000   -0.000000    0.032732
   13.100000    1.967560    2.113933    2.015385   -0.000000   -0.000000   -0.123690
   13.200000    1.776055    1.794323    1.724006   -0.000000   -0.000000   -0.033242
   13.500000    1.454106    1.525052    1.480673   -0.000000   -0.000000   -0.063585
   14.000000    1.440102    1.225387    1.347898   -0.000000   -0.000000   -0.034455
   14.500000    1.539972    1.308070    1.217522   -0.000000   -0.000000    0.049019
   15.000000    1.150101    1.089260    1.082660   -0.000000   -0.000000   -0.069952
   15.500000    1.048916    0.957345    0.923531   -0.000000   -0.000000   -0.004857
   16.000000    0.917850    0.923681    1.113515   -0.000000   -0.000000    0.033442
   16.500000    1.271134    1.024572    1.195622   -0.000000   -0.000000    0.006177
   17.000000    1.493472    1.635752    1.031720   -0.000000   -0.000000    0.019749
   17.500000    2.983061    1.725701    1.373351   -0.000000   -0.000000    0.053255
   18.000000    2.587244    2.813214    3.247052   -0.000000   -0.000000    0.192807
   18.500000    3.056640    3.127101    3.535560   -0.000000   -0.000000    0.238567
   19.000000    2.824468    3.725277    3.344314   -0.000000   -0.000000   -0.146745
   19.500000    2.612422    2.974245    3.264451   -0.000000   -0.000000   -0.100159
   20.000000    2.568908    2.267270    3.115340   -0.000000   -0.000000   -0.050523
```

Every transition under 30 eV was moved up by the 0.710 eV that brings the gap to HSE06's, with its dipole kept, and ε₁ was found again. That takes the mean static permittivity from 4.70 to 4.38, with principal values from 4.18 to 4.63.

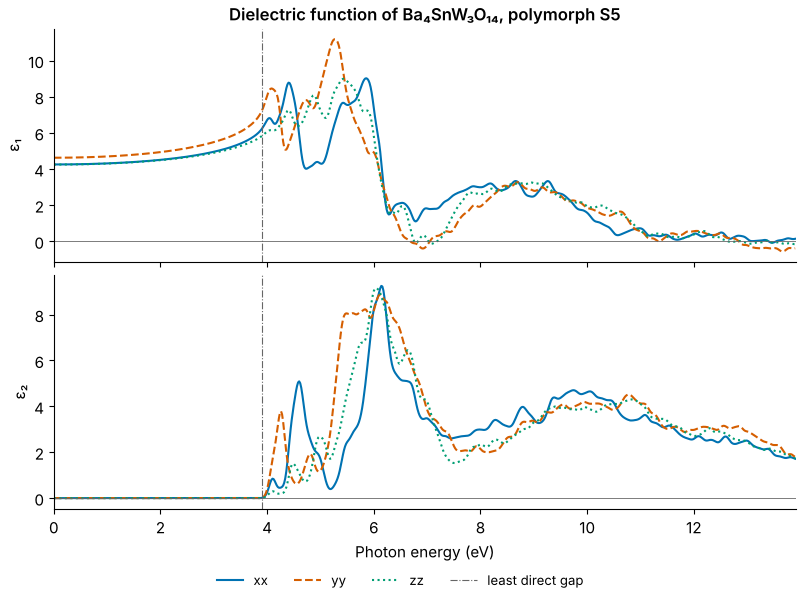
The real (top) and imaginary (bottom) diagonal parts of the dielectric tensor from independent transitions in r²SCAN+rVV10, moved up by 0.71 eV to HSE06's gap, smoothed by 0.05 eV.

The table gives the tensor that results, in the axes above, each value as a mean over 0.02 eV. The complex index is n + ik = √ε, the absorption coefficient is α = 4πk/λ, and the reflectance face on is |(√ε − 1)/(√ε + 1)|². In the table n, k and α are those of the mean of the tensor's diagonal, and R is the mean over its three principal polarisations.

| Energy (eV) | ε₁ xx | ε₁ yy | ε₁ zz | ε₁ xz | ε₂ xx | ε₂ yy | ε₂ zz | ε₂ xz | n | k | α (1/µm) | R (%) |
| --- | --- | --- | --- | --- | --- | --- | --- | --- | --- | --- | --- | --- |
| 0.0 | 4.25 | 4.63 | 4.25 | 0.07 | 0.00 | 0.00 | 0.00 | 0.00 | 2.092 | 0.000 | 0.00 | 12.5 |
| 0.5 | 4.27 | 4.64 | 4.26 | 0.07 | 0.00 | 0.00 | 0.00 | 0.00 | 2.095 | 0.000 | 0.00 | 12.5 |
| 1.0 | 4.31 | 4.70 | 4.30 | 0.07 | 0.00 | 0.00 | 0.00 | 0.00 | 2.106 | 0.000 | 0.00 | 12.7 |
| 1.5 | 4.39 | 4.79 | 4.38 | 0.07 | 0.00 | 0.00 | 0.00 | 0.00 | 2.126 | 0.000 | 0.00 | 13.0 |
| 2.0 | 4.51 | 4.94 | 4.49 | 0.07 | 0.00 | 0.00 | 0.00 | 0.00 | 2.155 | 0.000 | 0.00 | 13.4 |
| 2.5 | 4.69 | 5.16 | 4.66 | 0.08 | 0.00 | 0.00 | 0.00 | 0.00 | 2.198 | 0.000 | 0.00 | 14.0 |
| 3.0 | 4.95 | 5.49 | 4.90 | 0.09 | 0.00 | 0.00 | 0.00 | 0.00 | 2.261 | 0.000 | 0.00 | 14.9 |
| 3.1 | 5.03 | 5.58 | 4.96 | 0.09 | 0.00 | 0.00 | 0.00 | 0.00 | 2.278 | 0.000 | 0.00 | 15.2 |
| 3.2 | 5.10 | 5.68 | 5.03 | 0.09 | 0.00 | 0.00 | 0.00 | 0.00 | 2.295 | 0.000 | 0.00 | 15.4 |
| 3.3 | 5.19 | 5.79 | 5.10 | 0.10 | 0.00 | 0.00 | 0.00 | 0.00 | 2.315 | 0.000 | 0.00 | 15.7 |
| 3.4 | 5.29 | 5.91 | 5.18 | 0.10 | 0.00 | 0.00 | 0.00 | 0.00 | 2.337 | 0.000 | 0.00 | 16.0 |
| 3.5 | 5.41 | 6.06 | 5.27 | 0.10 | 0.00 | 0.00 | 0.00 | 0.00 | 2.362 | 0.000 | 0.00 | 16.4 |
| 3.6 | 5.54 | 6.24 | 5.37 | 0.10 | 0.00 | 0.00 | 0.00 | 0.00 | 2.391 | 0.000 | 0.00 | 16.8 |
| 3.7 | 5.70 | 6.45 | 5.49 | 0.11 | 0.00 | 0.00 | 0.00 | 0.00 | 2.425 | 0.000 | 0.00 | 17.3 |
| 3.8 | 5.90 | 6.73 | 5.63 | 0.11 | 0.00 | 0.00 | 0.00 | 0.00 | 2.468 | 0.000 | 0.00 | 17.9 |
| 3.9 | 6.19 | 7.16 | 5.81 | 0.11 | 0.00 | 0.00 | 0.00 | 0.00 | 2.527 | 0.000 | 0.00 | 18.7 |
| 4.0 | 6.77 | 8.10 | 6.11 | 0.10 | 0.11 | 0.15 | 0.06 | -0.01 | 2.644 | 0.020 | 0.82 | 20.3 |
| 4.1 | 6.66 | 8.45 | 6.13 | 0.14 | 1.40 | 1.93 | 0.43 | -0.05 | 2.671 | 0.235 | 9.75 | 20.9 |
| 4.2 | 6.70 | 8.37 | 6.27 | 0.20 | 0.24 | 2.73 | 0.12 | 0.00 | 2.674 | 0.192 | 8.18 | 21.1 |
| 4.3 | 7.34 | 4.28 | 6.57 | 0.20 | 0.38 | 3.42 | 0.17 | 0.03 | 2.477 | 0.267 | 11.62 | 19.8 |
| 4.4 | 9.45 | 5.37 | 7.62 | 0.19 | 1.98 | 1.18 | 0.66 | 0.39 | 2.745 | 0.233 | 10.37 | 21.7 |
| 4.5 | 8.07 | 6.18 | 6.47 | -0.45 | 4.00 | 0.62 | 1.49 | -0.13 | 2.656 | 0.383 | 17.49 | 21.4 |
| 4.6 | 5.93 | 7.13 | 6.33 | 0.09 | 5.92 | 0.64 | 1.15 | -0.77 | 2.590 | 0.496 | 23.14 | 22.5 |
| 4.7 | 3.63 | 7.87 | 6.80 | 0.59 | 3.56 | 1.33 | 0.62 | -0.34 | 2.497 | 0.368 | 17.53 | 20.6 |
| 4.8 | 4.20 | 7.77 | 7.73 | 0.71 | 2.73 | 2.16 | 0.88 | -0.02 | 2.589 | 0.372 | 18.07 | 20.8 |
| 4.9 | 4.40 | 7.24 | 8.41 | 0.69 | 1.93 | 1.23 | 2.20 | 0.22 | 2.608 | 0.342 | 17.00 | 20.3 |
| 5.0 | 4.13 | 8.52 | 7.15 | 0.45 | 1.87 | 1.17 | 2.36 | 0.58 | 2.593 | 0.347 | 17.59 | 20.2 |
| 5.1 | 4.51 | 9.82 | 6.60 | -0.01 | 0.61 | 1.74 | 2.34 | 0.34 | 2.658 | 0.294 | 15.19 | 20.5 |
| 5.2 | 5.86 | 11.10 | 7.88 | 0.17 | 0.29 | 2.88 | 1.30 | 0.01 | 2.889 | 0.258 | 13.60 | 23.4 |
| 5.3 | 6.81 | 11.11 | 8.40 | 0.42 | 0.70 | 5.18 | 2.52 | 0.01 | 2.999 | 0.467 | 25.07 | 25.7 |
| 5.4 | 7.95 | 10.14 | 9.22 | 0.80 | 1.66 | 8.00 | 3.41 | 0.35 | 3.098 | 0.703 | 38.46 | 28.3 |
| 5.5 | 7.34 | 7.82 | 8.79 | 0.29 | 2.44 | 8.25 | 4.57 | 0.92 | 2.954 | 0.861 | 48.00 | 28.1 |
| 5.6 | 7.78 | 7.30 | 8.65 | 0.13 | 2.93 | 8.24 | 5.44 | 0.51 | 2.964 | 0.934 | 53.01 | 28.8 |
| 5.7 | 7.98 | 6.70 | 8.20 | 0.18 | 3.08 | 8.23 | 6.79 | 0.47 | 2.945 | 1.024 | 59.16 | 29.5 |
| 5.8 | 8.96 | 5.74 | 6.84 | 0.02 | 3.80 | 7.80 | 6.33 | 0.59 | 2.874 | 1.040 | 61.12 | 29.3 |
| 5.9 | 8.97 | 4.25 | 7.43 | -0.20 | 6.12 | 8.04 | 7.45 | 0.90 | 2.902 | 1.241 | 74.21 | 31.5 |
| 6.0 | 7.26 | 5.08 | 5.80 | -0.79 | 9.12 | 8.45 | 9.75 | 0.58 | 2.914 | 1.563 | 95.06 | 34.5 |
| 6.1 | 6.09 | 4.00 | 3.96 | -0.46 | 8.81 | 9.02 | 9.02 | -0.45 | 2.719 | 1.646 | 101.74 | 34.4 |
| 6.2 | 2.00 | 2.91 | 2.70 | 0.69 | 9.08 | 8.27 | 7.87 | 0.29 | 2.379 | 1.767 | 111.01 | 34.6 |
| 6.3 | 1.24 | 1.44 | 0.97 | -0.07 | 6.09 | 8.19 | 6.64 | 0.82 | 2.037 | 1.712 | 109.29 | 32.7 |
| 6.4 | 1.94 | 1.27 | 1.07 | -0.17 | 5.66 | 7.92 | 7.13 | 0.55 | 2.059 | 1.677 | 108.77 | 32.1 |
| 6.5 | 1.99 | 0.47 | 2.13 | -0.29 | 5.22 | 7.46 | 5.88 | 0.76 | 1.988 | 1.555 | 102.47 | 29.8 |
| 6.6 | 2.00 | 0.23 | 1.92 | -1.07 | 5.16 | 6.39 | 6.44 | 0.17 | 1.941 | 1.544 | 103.30 | 30.1 |
| 6.7 | 1.78 | -0.06 | 0.68 | -0.57 | 5.25 | 6.17 | 6.61 | -0.03 | 1.852 | 1.623 | 110.19 | 31.4 |
| 6.8 | 0.92 | -0.09 | -0.36 | -0.37 | 3.82 | 5.38 | 4.77 | -0.29 | 1.552 | 1.501 | 103.46 | 29.1 |
| 6.9 | 1.54 | -0.63 | 0.24 | 0.07 | 3.31 | 4.64 | 4.17 | -0.20 | 1.490 | 1.356 | 94.81 | 26.1 |
| 7.0 | 1.78 | -0.34 | 0.02 | -0.11 | 3.65 | 3.78 | 4.45 | 0.09 | 1.496 | 1.323 | 93.90 | 25.9 |
| 7.1 | 1.84 | 0.18 | -0.21 | 0.01 | 3.27 | 3.51 | 3.38 | -0.03 | 1.422 | 1.191 | 85.72 | 23.1 |
| 7.2 | 1.73 | 0.22 | -0.01 | 0.06 | 3.02 | 3.39 | 2.86 | 0.14 | 1.379 | 1.120 | 81.73 | 21.3 |
| 7.3 | 2.17 | 0.48 | 0.30 | -0.26 | 2.60 | 2.84 | 1.99 | 0.17 | 1.351 | 0.918 | 67.89 | 16.8 |
| 7.4 | 2.19 | 0.52 | 0.95 | -0.12 | 2.52 | 2.93 | 1.63 | -0.01 | 1.392 | 0.848 | 63.58 | 14.3 |
| 7.5 | 2.60 | 0.68 | 1.57 | -0.03 | 2.62 | 2.19 | 1.47 | 0.06 | 1.460 | 0.717 | 54.52 | 12.0 |
| 7.6 | 2.79 | 1.41 | 2.08 | -0.03 | 2.63 | 2.08 | 1.60 | 0.05 | 1.591 | 0.662 | 50.98 | 11.2 |
| 7.7 | 2.85 | 1.68 | 2.39 | 0.02 | 2.70 | 2.14 | 1.62 | 0.14 | 1.653 | 0.652 | 50.87 | 11.6 |
| 7.8 | 2.96 | 1.70 | 2.84 | 0.00 | 2.67 | 1.94 | 2.12 | 0.19 | 1.711 | 0.655 | 51.82 | 12.2 |
| 7.9 | 3.01 | 2.14 | 2.53 | -0.09 | 2.99 | 2.37 | 2.12 | 0.35 | 1.752 | 0.711 | 56.95 | 13.3 |
| 8.0 | 2.98 | 1.88 | 2.69 | -0.30 | 3.03 | 2.07 | 2.48 | 0.33 | 1.744 | 0.724 | 58.69 | 13.4 |
| 8.1 | 3.10 | 2.21 | 2.66 | -0.31 | 2.94 | 2.01 | 2.16 | 0.22 | 1.763 | 0.672 | 55.15 | 12.7 |
| 8.2 | 3.30 | 2.52 | 3.02 | -0.48 | 3.18 | 1.96 | 2.39 | 0.22 | 1.847 | 0.680 | 56.51 | 13.8 |
| 8.3 | 2.86 | 2.66 | 2.74 | -0.48 | 3.40 | 2.00 | 2.54 | -0.05 | 1.812 | 0.731 | 61.46 | 14.1 |
| 8.4 | 2.74 | 3.04 | 2.69 | -0.35 | 3.22 | 2.29 | 2.39 | -0.10 | 1.828 | 0.719 | 61.25 | 14.2 |
| 8.5 | 2.86 | 3.06 | 3.09 | -0.35 | 3.19 | 2.75 | 2.52 | -0.17 | 1.887 | 0.746 | 64.30 | 15.1 |
| 8.6 | 3.26 | 2.99 | 3.14 | -0.18 | 3.10 | 2.62 | 2.68 | -0.31 | 1.914 | 0.732 | 63.82 | 15.2 |
| 8.7 | 3.30 | 3.40 | 3.11 | -0.06 | 3.74 | 2.99 | 2.83 | -0.21 | 1.979 | 0.805 | 70.97 | 16.9 |
| 8.8 | 2.78 | 3.03 | 3.24 | 0.06 | 4.12 | 3.41 | 3.10 | -0.10 | 1.959 | 0.905 | 80.71 | 18.2 |
| 8.9 | 2.52 | 2.95 | 3.28 | -0.11 | 3.60 | 3.14 | 2.88 | 0.02 | 1.904 | 0.842 | 75.91 | 16.8 |
| 9.0 | 2.36 | 2.67 | 3.15 | -0.08 | 3.42 | 3.38 | 3.39 | -0.04 | 1.881 | 0.902 | 82.31 | 17.5 |
| 9.1 | 2.79 | 2.85 | 3.23 | -0.30 | 3.27 | 3.34 | 3.44 | -0.03 | 1.927 | 0.869 | 80.19 | 17.4 |
| 9.2 | 3.17 | 2.97 | 3.17 | -0.02 | 3.37 | 3.84 | 3.77 | -0.18 | 1.988 | 0.921 | 85.87 | 18.7 |
| 9.3 | 3.37 | 2.63 | 2.79 | -0.01 | 4.23 | 3.72 | 3.97 | -0.03 | 1.983 | 1.001 | 94.40 | 19.9 |
| 9.4 | 2.61 | 2.80 | 2.64 | -0.11 | 4.46 | 3.88 | 4.20 | -0.02 | 1.956 | 1.069 | 101.82 | 20.8 |
| 9.5 | 2.65 | 2.55 | 2.43 | -0.18 | 4.42 | 4.03 | 3.95 | 0.07 | 1.923 | 1.075 | 103.54 | 20.7 |
| 9.6 | 2.52 | 2.14 | 2.28 | -0.26 | 4.62 | 4.14 | 4.04 | 0.04 | 1.893 | 1.127 | 109.70 | 21.5 |
| 9.7 | 2.29 | 2.33 | 2.30 | -0.24 | 4.71 | 3.88 | 3.87 | -0.09 | 1.878 | 1.105 | 108.66 | 20.9 |
| 9.8 | 1.85 | 2.18 | 2.11 | -0.32 | 4.70 | 4.12 | 3.91 | -0.23 | 1.838 | 1.154 | 114.66 | 21.7 |
| 9.9 | 1.85 | 2.23 | 2.35 | -0.11 | 4.50 | 4.27 | 3.89 | -0.32 | 1.854 | 1.138 | 114.22 | 21.4 |
| 10.0 | 1.65 | 1.85 | 1.89 | -0.04 | 4.58 | 4.14 | 3.86 | -0.24 | 1.783 | 1.176 | 119.18 | 21.8 |
| 10.1 | 1.23 | 1.86 | 1.88 | -0.10 | 4.66 | 4.17 | 3.94 | -0.24 | 1.764 | 1.207 | 123.56 | 22.5 |
| 10.2 | 1.12 | 1.69 | 2.02 | 0.02 | 4.35 | 4.18 | 3.75 | -0.26 | 1.734 | 1.181 | 122.13 | 21.9 |
| 10.3 | 0.86 | 1.42 | 1.97 | 0.10 | 4.35 | 4.03 | 3.93 | -0.13 | 1.697 | 1.209 | 126.22 | 22.5 |
| 10.4 | 0.79 | 1.34 | 1.63 | -0.06 | 4.21 | 3.98 | 4.08 | -0.11 | 1.663 | 1.229 | 129.59 | 22.8 |
| 10.5 | 0.34 | 1.53 | 1.58 | -0.01 | 4.22 | 3.75 | 4.15 | -0.29 | 1.635 | 1.235 | 131.41 | 23.0 |
| 10.6 | 0.32 | 1.62 | 1.51 | 0.04 | 3.70 | 3.88 | 4.03 | -0.14 | 1.610 | 1.202 | 129.15 | 22.4 |
| 10.7 | 0.47 | 1.55 | 1.37 | -0.01 | 3.43 | 4.38 | 4.18 | -0.15 | 1.625 | 1.230 | 133.37 | 22.9 |
| 10.8 | 0.59 | 1.05 | 1.19 | 0.09 | 3.32 | 4.48 | 4.24 | -0.31 | 1.592 | 1.261 | 138.01 | 23.3 |
| 10.9 | 0.67 | 0.61 | 0.81 | 0.14 | 3.43 | 4.27 | 4.31 | -0.13 | 1.543 | 1.297 | 143.28 | 24.2 |
| 11.0 | 0.75 | 0.55 | 0.57 | 0.22 | 3.46 | 4.01 | 4.01 | -0.17 | 1.500 | 1.276 | 142.23 | 23.8 |
| 11.1 | 0.44 | 0.30 | 0.27 | 0.21 | 3.80 | 4.27 | 4.07 | 0.02 | 1.483 | 1.365 | 153.55 | 26.1 |
| 11.2 | 0.38 | 0.23 | 0.43 | 0.09 | 3.16 | 3.53 | 3.43 | -0.09 | 1.367 | 1.234 | 140.13 | 23.3 |
| 11.3 | 0.35 | 0.05 | 0.46 | 0.16 | 3.24 | 3.61 | 3.39 | -0.06 | 1.362 | 1.252 | 143.42 | 23.8 |
| 11.4 | 0.29 | 0.09 | 0.45 | 0.13 | 3.06 | 3.04 | 3.45 | -0.07 | 1.318 | 1.208 | 139.57 | 22.9 |
| 11.5 | 0.44 | 0.27 | 0.19 | 0.27 | 3.14 | 2.93 | 3.37 | -0.03 | 1.316 | 1.196 | 139.44 | 22.6 |
| 11.6 | 0.12 | 0.48 | 0.25 | 0.18 | 3.05 | 3.07 | 3.09 | 0.16 | 1.297 | 1.183 | 139.07 | 22.4 |
| 11.7 | 0.00 | 0.32 | 0.29 | 0.06 | 2.82 | 3.07 | 3.13 | 0.00 | 1.268 | 1.186 | 140.60 | 22.6 |
| 11.8 | 0.15 | 0.34 | 0.06 | 0.23 | 2.66 | 2.85 | 2.87 | -0.01 | 1.221 | 1.144 | 136.81 | 21.8 |
| 11.9 | 0.27 | 0.65 | 0.27 | 0.20 | 2.56 | 2.99 | 2.88 | 0.24 | 1.271 | 1.105 | 133.22 | 20.5 |
| 12.0 | 0.49 | 0.62 | 0.41 | -0.02 | 2.51 | 2.91 | 2.66 | 0.07 | 1.275 | 1.056 | 128.49 | 19.0 |
| 12.1 | 0.29 | 0.59 | 0.52 | 0.06 | 2.75 | 3.01 | 2.71 | 0.04 | 1.290 | 1.095 | 134.26 | 20.0 |
| 12.2 | 0.21 | 0.43 | 0.59 | 0.13 | 2.51 | 3.12 | 2.86 | 0.10 | 1.278 | 1.107 | 136.91 | 20.4 |
| 12.3 | 0.39 | 0.32 | 0.25 | 0.03 | 2.65 | 3.14 | 3.20 | 0.15 | 1.292 | 1.161 | 144.69 | 21.7 |
| 12.4 | 0.28 | 0.31 | 0.26 | 0.00 | 2.54 | 3.03 | 2.85 | 0.14 | 1.246 | 1.127 | 141.63 | 21.1 |
| 12.5 | 0.59 | 0.59 | 0.16 | 0.06 | 2.46 | 3.18 | 3.08 | 0.10 | 1.301 | 1.117 | 141.49 | 20.4 |
| 12.6 | 0.36 | 0.21 | 0.14 | 0.05 | 2.76 | 3.11 | 2.83 | 0.19 | 1.254 | 1.155 | 147.49 | 21.8 |
| 12.7 | 0.14 | 0.32 | -0.04 | -0.01 | 2.26 | 2.94 | 2.57 | 0.08 | 1.170 | 1.107 | 142.47 | 21.2 |
| 12.8 | 0.27 | 0.09 | -0.05 | 0.00 | 2.27 | 2.99 | 2.48 | 0.13 | 1.159 | 1.113 | 144.45 | 21.4 |
| 12.9 | 0.23 | -0.39 | -0.04 | -0.09 | 2.42 | 3.10 | 2.55 | 0.24 | 1.145 | 1.174 | 153.52 | 23.2 |
| 13.0 | 0.15 | -0.15 | -0.10 | -0.17 | 2.62 | 2.97 | 2.52 | 0.20 | 1.155 | 1.170 | 154.13 | 23.1 |
| 13.1 | 0.03 | -0.28 | -0.09 | -0.13 | 2.26 | 2.72 | 2.26 | 0.06 | 1.074 | 1.125 | 149.35 | 22.8 |
| 13.2 | 0.06 | -0.34 | 0.00 | -0.16 | 2.16 | 2.56 | 2.19 | 0.04 | 1.052 | 1.095 | 146.53 | 22.2 |
| 13.3 | 0.03 | -0.43 | -0.09 | -0.16 | 2.01 | 2.37 | 2.02 | -0.04 | 0.995 | 1.073 | 144.60 | 22.4 |
| 13.4 | 0.02 | -0.41 | 0.09 | -0.08 | 2.27 | 2.49 | 2.23 | -0.09 | 1.056 | 1.102 | 149.67 | 22.4 |
| 13.5 | -0.08 | -0.34 | -0.08 | -0.01 | 1.85 | 2.32 | 2.05 | -0.03 | 0.978 | 1.060 | 145.02 | 22.2 |
| 13.6 | 0.09 | -0.46 | 0.01 | -0.03 | 1.92 | 2.44 | 2.08 | -0.04 | 1.008 | 1.065 | 146.81 | 21.8 |
| 13.7 | 0.11 | -0.60 | -0.26 | -0.05 | 1.78 | 1.95 | 1.98 | 0.03 | 0.913 | 1.041 | 144.57 | 23.1 |
| 13.8 | 0.23 | -0.23 | 0.00 | -0.12 | 1.90 | 2.02 | 1.94 | -0.07 | 0.988 | 0.988 | 138.17 | 19.9 |
| 13.9 | 0.17 | -0.34 | -0.13 | -0.02 | 1.70 | 1.74 | 1.68 | -0.03 | 0.898 | 0.952 | 134.07 | 20.5 |
| 14.0 | 0.12 | -0.13 | -0.06 | -0.03 | 1.57 | 1.72 | 1.53 | 0.00 | 0.890 | 0.902 | 128.04 | 18.9 |
| 14.5 | 0.49 | -0.17 | 0.18 | -0.04 | 1.52 | 1.35 | 1.39 | 0.02 | 0.894 | 0.795 | 116.78 | 15.9 |
| 15.0 | 0.68 | 0.26 | 0.44 | 0.03 | 1.38 | 1.16 | 1.25 | -0.05 | 0.950 | 0.666 | 101.21 | 10.8 |
| 15.5 | 0.60 | 0.38 | 0.55 | -0.01 | 1.31 | 1.14 | 1.28 | -0.07 | 0.964 | 0.646 | 101.45 | 9.9 |
| 16.0 | 0.74 | 0.48 | 0.64 | 0.01 | 1.19 | 1.11 | 0.97 | 0.01 | 0.969 | 0.564 | 91.39 | 7.7 |
| 16.5 | 0.97 | 0.93 | 1.17 | 0.11 | 1.23 | 1.06 | 0.90 | -0.01 | 1.118 | 0.476 | 79.61 | 5.2 |
| 17.0 | 1.42 | 1.25 | 1.35 | 0.03 | 1.12 | 0.97 | 1.07 | 0.00 | 1.234 | 0.427 | 73.60 | 4.6 |
| 17.5 | 1.56 | 1.67 | 1.45 | 0.07 | 1.14 | 0.98 | 0.95 | 0.06 | 1.310 | 0.391 | 69.42 | 4.6 |
| 18.0 | 2.42 | 1.89 | 2.04 | 0.11 | 1.82 | 1.39 | 1.18 | 0.02 | 1.531 | 0.478 | 87.20 | 7.7 |
| 18.5 | 1.24 | 2.10 | 2.77 | 0.17 | 2.94 | 2.26 | 2.43 | 0.29 | 1.627 | 0.781 | 146.50 | 13.9 |
| 19.0 | 1.26 | 1.61 | 1.66 | 0.15 | 2.65 | 2.77 | 3.53 | 0.24 | 1.557 | 0.957 | 184.21 | 16.4 |
| 19.5 | 0.29 | 0.97 | 0.55 | -0.44 | 2.85 | 3.43 | 3.70 | 0.10 | 1.412 | 1.178 | 232.90 | 21.8 |
| 20.0 | -0.40 | -0.40 | -0.07 | -0.11 | 2.62 | 2.93 | 3.02 | -0.18 | 1.135 | 1.257 | 254.80 | 26.2 |
| 20.5 | -0.47 | -1.43 | -0.79 | -0.02 | 2.31 | 2.63 | 3.26 | -0.18 | 0.995 | 1.374 | 285.43 | 32.3 |
| 21.0 | -0.87 | -1.25 | -1.42 | 0.04 | 2.39 | 2.08 | 1.85 | -0.08 | 0.786 | 1.341 | 285.38 | 37.5 |

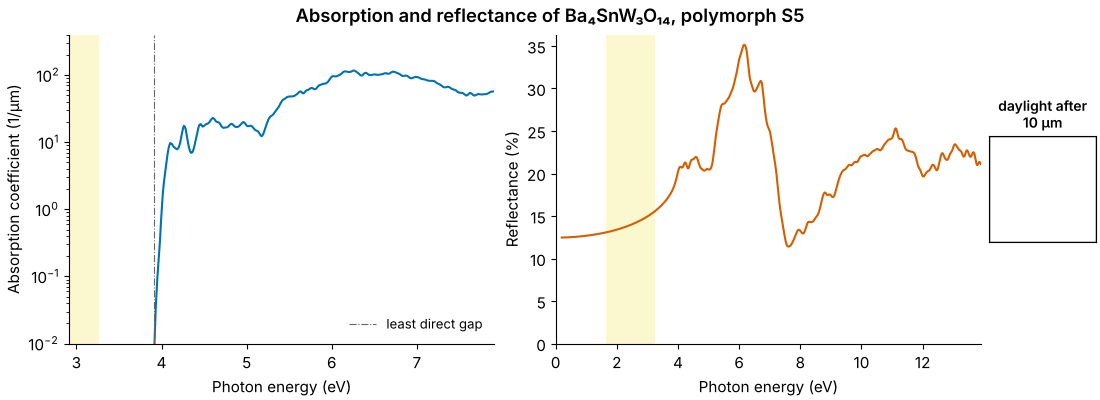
The absorption coefficient of the mean permittivity (left), and the reflectance face on as a mean over polarisations, smoothed by 0.05 eV (middle), moved up by 0.71 eV to HSE06's gap. Yellow marks the visible range. The square is the colour of daylight after 10 µm of the crystal, with no loss to reflection.

Daylight that has passed 10 µm of the crystal has the CIELAB coordinates L* 100, a* 0, b* 0, which is colourless. With no shift it has L* 100, a* 0, b* 0, which is colourless. Daylight and the eye are the CIE's standards, D65 and the observer of 1931. Excitons, which are left out, absorb below the gap, and so could colour it.

These are the most prominent peaks of the mean ε₂ between bands below 14 eV, after smoothing by 0.1 eV. The shares are those of the transitions within 0.25 eV of each, by the shells on which they start and end.

| Energy (eV) | ε₂ | Largest shares |
| --- | --- | --- |
| 4.60 | 2.12 | O p → W d 41%, O p → O p 16% and Sn s → W d 9% |
| 6.10 | 8.64 | O p → W d 56% and O p → O p 23% |
| 9.98 | 4.21 | O p → Ba d 39%, O p → O p 17% and O p → W d 16% |

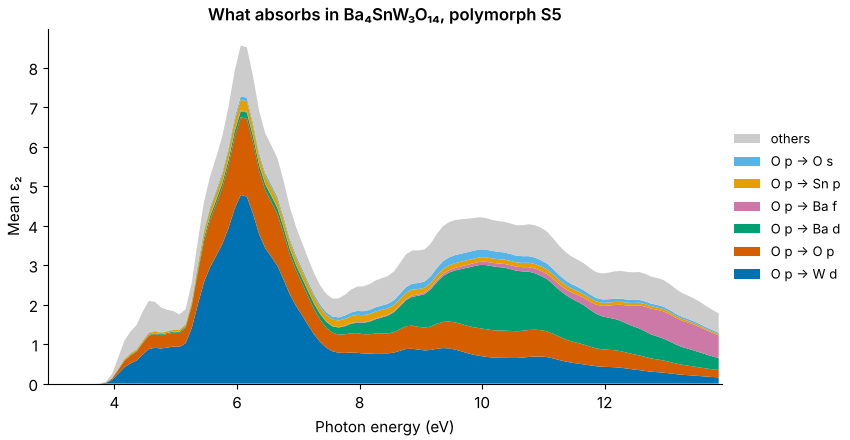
The mean ε₂, moved up by 0.71 eV to HSE06's gap, smoothed by 0.1 eV and split by the shells on which its transitions start and end. The shares are those at the coarser mesh's points, by the states' weights in the atoms' spheres.

#### Energy loss and films

A fast electron loses energy in proportion to −Im(1/ε), which peaks at a plasmon, where ε₁ passes through zero. A peak at which ε₁ stays far from zero comes from transitions between bands, and the main plasmon can lie above the range shown. Local fields, which are left out, move such peaks, and transitions above 30 eV count here only by their static part.

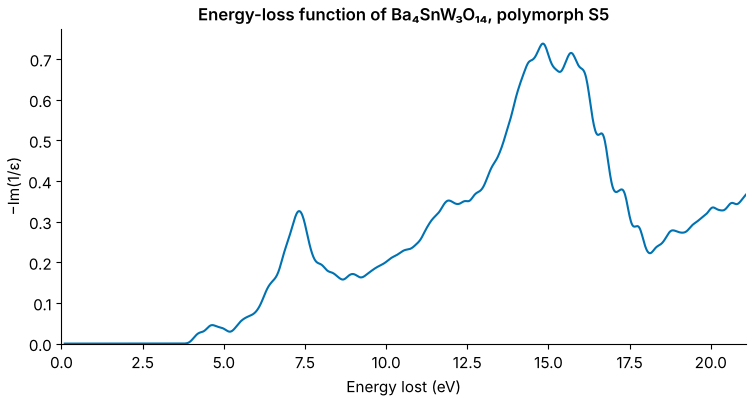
The loss function of the mean permittivity, as fast electrons would see it at small angles, moved up by 0.71 eV to HSE06's gap, smoothed by 0.1 eV.

| Peak (eV) | −Im(1/ε) | ε₁ there | ε₂ there |
| --- | --- | --- | --- |
| 7.32 | 0.33 | 1.13 | 2.45 |
| 14.84 | 0.74 | 0.30 | 1.26 |

A free-standing film of thickness d passes the share |(1 − r²) e^(iδ) / (1 − r² e^(2iδ))|² of the light, with r = (√ε − 1)/(√ε + 1) and δ = 2π √ε d/λ. The table gives it in %, for the mean permittivity.

| Wavelength (nm) | 50 nm | 200 nm | 1000 nm |
| --- | --- | --- | --- |
| 193 | 0.4 | 0.0 | 0.0 |
| 248 | 31.0 | 1.9 | 0.0 |
| 355 | 58.6 | 58.1 | 62.4 |
| 405 | 55.3 | 71.4 | 75.3 |
| 486 | 57.2 | 81.1 | 96.6 |
| 589 | 62.3 | 58.3 | 63.9 |
| 656 | 65.8 | 67.4 | 59.1 |
| 1064 | 81.4 | 80.4 | 99.4 |
| 1550 | 89.9 | 60.7 | 70.9 |
| 2500 | 95.8 | 66.9 | 67.9 |

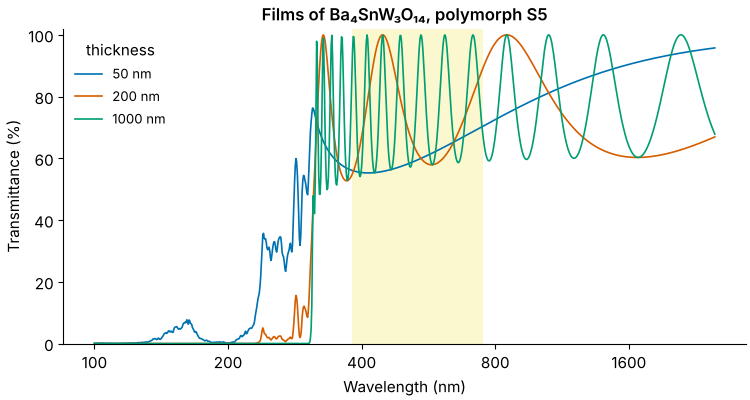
The transmittance of free-standing films of fine grains, with their interference fringes, moved up by 0.71 eV to HSE06's gap. Yellow marks the visible range.

#### Refractive index

Under the gap the principal indices are the roots of the tensor's eigenvalues, and the birefringence is the greatest less the least. The lattice's part, which lowers the index in the infrared, is left out.

| Wavelength (nm) | Least | Middle | Greatest | Mean | Birefringence |
| --- | --- | --- | --- | --- | --- |
| 355 | 2.283 | 2.335 | 2.459 | 2.359 | 0.177 |
| 405 | 2.207 | 2.250 | 2.354 | 2.270 | 0.147 |
| 486 | 2.147 | 2.185 | 2.277 | 2.203 | 0.130 |
| 589 | 2.110 | 2.146 | 2.231 | 2.162 | 0.120 |
| 656 | 2.097 | 2.131 | 2.214 | 2.147 | 0.117 |
| 1064 | 2.064 | 2.097 | 2.173 | 2.111 | 0.109 |
| 1550 | 2.054 | 2.086 | 2.161 | 2.100 | 0.107 |
| 2500 | 2.049 | 2.081 | 2.155 | 2.095 | 0.106 |
| 5000 | 2.046 | 2.078 | 2.152 | 2.092 | 0.105 |

The Abbe number is (n₅₈₉ − 1)/(n₄₈₆ − n₆₅₆) = 1.1624/0.05571 = 21. Infrared phonons and excitons, which are missing, would both lower it.

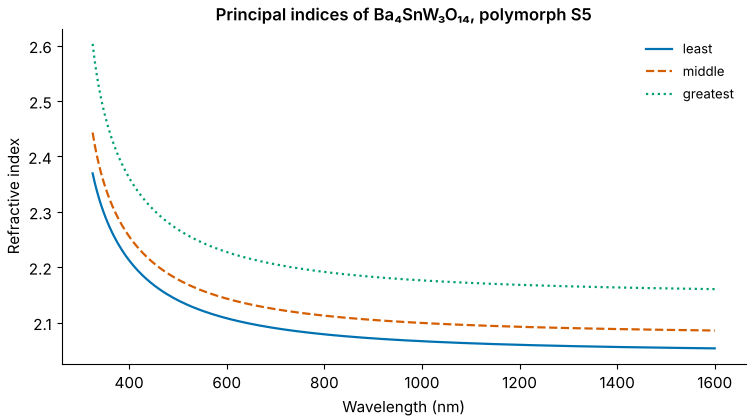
The three principal refractive indices where the crystal doesn't absorb by direct transitions, moved up by 0.71 eV to HSE06's gap. The lattice's part is left out.

Up to 2.93 eV the mean permittivity fits Sellmeier's form n² = 2.4586 + 1.9169 λ²/(λ² − 0.04737), with λ in µm, and misses by 3.9e-04 as a root mean square. From it come the group index, n − λ dn/dλ, and the dispersion of the group velocity, λ³/(2πc²) d²n/dλ². The lattice's part, which turns the dispersion negative in the infrared, is left out.

| Wavelength (nm) | Index | Group index | Dispersion (fs²/mm) |
| --- | --- | --- | --- |
| 486 | 2.204 | 2.477 | 911 |
| 589 | 2.163 | 2.325 | 602 |
| 656 | 2.148 | 2.272 | 495 |
| 1064 | 2.112 | 2.153 | 246 |
| 1550 | 2.101 | 2.120 | 158 |
| 2500 | 2.095 | 2.102 | 94 |

#### Excitons

The gap is indirect, so this is the exciton between the two band edges, and not the one that light makes directly. The band structure's run gave the edges' curvatures along x, y and z, as inverse masses in units of the free electron's: 0.084, 0.241, 0.945 for holes and 0.236, 1.627, 0.535 for electrons. Their means are 0.423 and 0.799, so the reduced mass is μ = 1/(0.423 + 0.799) = 0.818. With the electronic permittivity ε = 4.38, the hydrogen model binds an exciton by 13.606 eV × μ/ε² = 581 meV, at a radius of 0.529 Å × ε/μ = 2.8 Å. That radius is under 8 Å, the least at which the model is trusted here, so the number only says that the exciton is tightly bound.

#### As a solar absorber

A film of thickness d with a mirror behind it absorbs the share 1 − exp(−2αd) of each energy in the standard spectrum AM1.5G (ASTM G173, 1000 W/m²), which gives its short-circuit current J. Its dark current is taken as the emission of a perfect absorber with its gap of 3.7262 eV, without spin–orbit coupling, at 300 K: J₀ = 2πq (kT)³ (x² + 2x + 2) exp(−x)/(h³c²) = 1.46e-56 mA/cm², with q the electron's charge and x the gap over kT. So a weak edge lowers the current, and isn't allowed to raise the open-circuit voltage, V = kT ln(J/J₀ + 1)/q. The efficiency is the greatest power on the diode's curve, J × V × the fill factor, over the sunlight's. All the sunlight above the gap would give 0.2 mA/cm² and 0.5%, which is Shockley and Queisser's limit. Defects, reflection and transport are left out.

| Thickness (nm) | J (mA/cm²) | Share of the light above the gap (%) | V (V) | Fill factor | Efficiency (%) |
| --- | --- | --- | --- | --- | --- |
| 50 | 0.00 | 1 | 3.157 | 0.953 | 0.0 |
| 100 | 0.00 | 2 | 3.171 | 0.953 | 0.0 |
| 200 | 0.00 | 3 | 3.182 | 0.953 | 0.0 |
| 500 | 0.01 | 4 | 3.194 | 0.953 | 0.0 |
| 1000 | 0.01 | 6 | 3.201 | 0.953 | 0.0 |
| 2000 | 0.01 | 7 | 3.208 | 0.953 | 0.0 |
| 5000 | 0.02 | 10 | 3.215 | 0.953 | 0.0 |

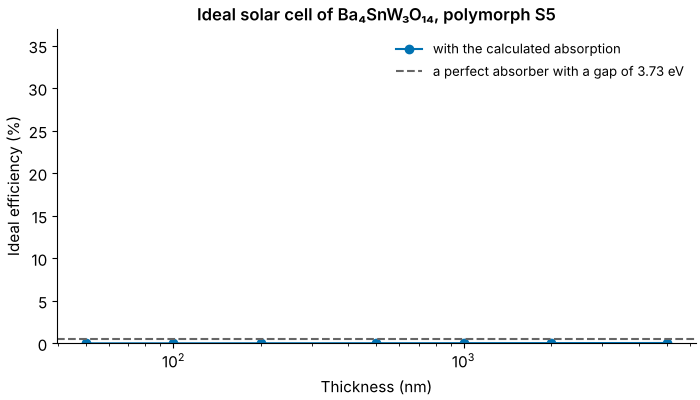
An ideal solar cell's efficiency against the film's thickness, with two passes of the light and a perfect absorber's dark current.

#### Error bars

Each value was found again from the coarser mesh's spectrum, and with the gap raised by its own error bar. Its error bar is the root of the sum of the two changes' squares. That covers the sampling of the Brillouin zone alone. The last column has each value with r²SCAN+rVV10's own gap, and so shows how much it hangs on the functional. Neither covers excitons, local fields or the lattice's motion.

|  | Finer mesh | Coarser mesh | Gap raised by its error bar | ± | With no shift |
| --- | --- | --- | --- | --- | --- |
| Mean electronic permittivity after the shift | 4.375 | 4.378 | 4.345 | 0.030 | 4.704 |
| Least principal permittivity | 4.184 | 4.190 | 4.157 | 0.028 | 4.485 |
| Greatest principal permittivity | 4.626 | 4.624 | 4.593 | 0.033 | 4.992 |
| Mean index at 589 nm | 2.1624 | 2.1631 | 2.1529 | 0.0096 | 2.2736 |
| Birefringence at 589 nm without local fields | 0.1202 | 0.1181 | 0.1185 | 0.0027 | 0.1416 |
| Abbe number | 20.9 | 20.9 | 21.6 | 0.7 | 14.0 |
| Energy at which absorption first reaches 1 per µm (eV) | 4.003 | 4.009 | 4.075 | 0.073 | 3.299 |
| Absorption 0.5 eV above the least direct gap (1/µm) | 12.30 | 10.72 | 12.43 | 1.58 | 10.10 |
| Absorption 1 eV above the least direct gap (1/µm) | 17.44 | 15.41 | 17.65 | 2.03 | 14.70 |
| Ideal solar efficiency of a 500 nm film (%) | 0.02 | 0.02 | 0.00 | 0.02 | 2.10 |
| Ideal solar efficiency of a 2 µm film (%) | 0.03 | 0.03 | 0.01 | 0.03 | 2.28 |
| Solar limit of a perfect absorber with the same gap (%) | 0.48 | 0.48 | 0.26 | 0.21 | 4.42 |
| Reflectance at 589 nm (%) | 13.51 | 13.52 | 13.37 | 0.14 | 15.13 |

The error bar of HSE06's gaps is the 0.0722 eV between its two meshes, and covers the mesh alone.

#### Limits

The least gap is 0.19 eV under the least direct one, and absorption between the two, which needs a phonon, is left out.

The shift rests on HSE06. Another hybrid can give another gap, which the error bars don't cover.

The exciton's radius is too small for the hydrogen model, so its binding is only a rough size.

Local fields differ between the axes, so they can change the birefringence by far more than its error bar here. A self-consistent response to a field includes them, and this spectrum doesn't.



Further known sources of error: the limited number of empty bands.

## Carrier masses of Ba4SnW3O14 (S5)

The bands are VASP's, in r²SCAN, with a Hubbard U where the polymorph has one.

The values are those of state S5, which stands for the polymorph.

### The bands

The cell, in Å, is the one relaxed in r²SCAN+rVV10, with 22 atoms. Tensors below are in its Cartesian frame, directions in square brackets are the nearest short multiples of its vectors, within 8°, and k-points are fractions of its reciprocal vectors.

```
   -2.1322     0.0000     6.8497
    4.2587    -5.7874     0.0011
    4.2587     5.7874     0.0011
```

The density was found in r²SCAN without spin–orbit coupling, in VASP, with plane waves to 500 eV on a 4×4×4 mesh. rVV10, which serves the forces, is left out.

VASP printed these iterations, with the energy, its change and the residuals:

```
       N       E                     dE             d eps       ncg     rms          rms(c)
DAV:   1    -0.440692516127E+03   -0.44069E+03   -0.65881E+00  8736   0.147E+01    0.698E+01
DAV:   2    -0.440285513749E+03    0.40700E+00   -0.12130E+00  9648   0.795E+00    0.350E+01
DAV:   3    -0.440308003719E+03   -0.22490E-01   -0.16657E-01  9720   0.391E+00    0.994E+00
DAV:   4    -0.440300267633E+03    0.77361E-02   -0.38257E-02  9568   0.134E+00    0.133E+00
DAV:   5    -0.440301019509E+03   -0.75188E-03   -0.10974E-02  9976   0.712E-01    0.252E-01
DAV:   6    -0.440300872003E+03    0.14751E-03   -0.10407E-03  8872   0.279E-01    0.217E-01
DAV:   7    -0.440300927069E+03   -0.55066E-04   -0.90291E-04  8176   0.219E-01    0.787E-02
DAV:   8    -0.440300871709E+03    0.55360E-04   -0.20265E-04  6392   0.168E-01    0.556E-02
DAV:   9    -0.440300870543E+03    0.11663E-05   -0.50749E-05  4376   0.790E-02    0.444E-02
DAV:  10    -0.440300868244E+03    0.22985E-05   -0.18147E-05  4344   0.756E-02
   1 F= -.44030087E+03 E0= -.44030087E+03  d E =-.208143E-59
```

Transport needs the bands' slopes within a few kT of each edge, which a uniform mesh smooths over where a valley is narrow. So the levels were found on a 6×6×6 mesh, and its spacing was then halved, up to three times, wherever a band bends sharply near an edge. That gave 184 distinct k-points, 68 of them on the uniform mesh. 6 valence and 9 conduction bands come within 1.2 eV of the edges, and BoltzTraP2 fitted each by a Fourier series that reaches 76 Å in real space. The density, the levels and the fit took 1977 s on 16 CPUs (Intel Xeon).

These are the levels in eV that VASP returned at the 160 k-points that come nearest to either edge, with the nearest first. V1 is the highest valence level and C1 the lowest conduction level.

| k | V3 | V2 | V1 | C1 | C2 | C3 |
| --- | --- | --- | --- | --- | --- | --- |
| (0.5, 0, 0) | 3.6739 | 3.7901 | 4.4974 | 7.7059 | 8.0820 | 8.1083 |
| (0, 0, 0) | 3.6304 | 3.7209 | 4.0913 | 7.5209 | 7.9759 | 8.0549 |
| (0.5, 0, 0.083) | 3.6661 | 3.7856 | 4.4935 | 7.7163 | 8.0622 | 8.1215 |
| (0.5, 0.083, −0.083) | 3.6831 | 3.7700 | 4.4898 | 7.7449 | 8.0353 | 8.1463 |
| (0.5, 0.083, 0.083) | 3.6321 | 3.7917 | 4.4893 | 7.7086 | 8.0781 | 8.1014 |
| (0.417, 0.083, 0.083) | 3.6458 | 3.7877 | 4.4864 | 7.7029 | 8.0473 | 8.1018 |
| (0.083, 0, 0) | 3.6308 | 3.7258 | 4.1275 | 7.5327 | 7.9799 | 8.0583 |
| (0, 0.083, 0.083) | 3.6145 | 3.7184 | 4.1202 | 7.5348 | 7.9918 | 8.0621 |
| (0.417, 0.083, 0.167) | 3.6139 | 3.7845 | 4.4829 | 7.7195 | 8.0233 | 8.1160 |
| (0.5, 0, 0.167) | 3.6420 | 3.7729 | 4.4827 | 7.7450 | 8.0339 | 8.1411 |
| (0.417, 0, 0.083) | 3.6680 | 3.7817 | 4.4819 | 7.7067 | 8.0459 | 8.1168 |
| (0, 0, 0.083) | 3.6241 | 3.7165 | 4.1068 | 7.5368 | 7.9707 | 8.0678 |
| (0.083, −0.083, −0.083) | 3.6098 | 3.7222 | 4.1367 | 7.5388 | 8.0125 | 8.0602 |
| (0.5, 0.083, 0.167) | 3.5917 | 3.7884 | 4.4791 | 7.7221 | 8.0572 | 8.1201 |
| (0.417, 0, 0.167) | 3.6541 | 3.7696 | 4.4787 | 7.7391 | 8.0168 | 8.1335 |
| (0.417, 0.167, 0.167) | 3.5685 | 3.7902 | 4.4787 | 7.7212 | 8.0065 | 8.1249 |
| (0.5, 0.083, −0.167) | 3.6763 | 3.7476 | 4.4781 | 7.7873 | 8.0065 | 8.1512 |
| (0.417, 0, 0) | 3.6633 | 3.7860 | 4.4766 | 7.6923 | 8.0691 | 8.1044 |
| (0.083, 0, −0.083) | 3.6220 | 3.7208 | 4.1326 | 7.5447 | 7.9810 | 8.0700 |
| (0.417, 0.083, 0.25) | 3.5800 | 3.7718 | 4.4728 | 7.7506 | 7.9996 | 8.1437 |
| (0.417, 0.083, −0.083) | 3.6736 | 3.7665 | 4.4708 | 7.7321 | 8.0260 | 8.1421 |
| (0.5, 0, 0.25) | 3.6092 | 3.7529 | 4.4687 | 7.7845 | 8.0131 | 8.1605 |
| (0.5, 0.167, 0.167) | 3.5421 | 3.7944 | 4.4685 | 7.7207 | 8.0572 | 8.1250 |
| (0.417, 0, 0.25) | 3.6261 | 3.7499 | 4.4680 | 7.7797 | 7.9969 | 8.1529 |
| (0.417, 0.167, −0.083) | 3.6761 | 3.7459 | 4.4674 | 7.7781 | 7.9979 | 8.1464 |
| (0.417, 0.167, 0.25) | 3.5326 | 3.7864 | 4.4673 | 7.7396 | 7.9822 | 8.1516 |
| (0.083, 0, 0.083) | 3.6270 | 3.7227 | 4.1494 | 7.5523 | 7.9676 | 8.0735 |
| (0.5, 0.083, 0.25) | 3.5566 | 3.7758 | 4.4658 | 7.7526 | 8.0345 | 8.1486 |
| (0.417, 0, −0.083) | 3.6439 | 3.7816 | 4.4655 | 7.7002 | 8.0575 | 8.1183 |
| (0.5, 0.167, −0.167) | 3.6879 | 3.7147 | 4.4654 | 7.8380 | 7.9798 | 8.1110 |
| (0.083, 0.083, 0.083) | 3.6156 | 3.7261 | 4.1696 | 7.5536 | 7.9776 | 8.0700 |
| (0.5, 0.083, −0.25) | 3.6515 | 3.7228 | 4.4618 | 7.8307 | 7.9849 | 8.1520 |
| (0.333, 0.167, 0.167) | 3.5782 | 3.7797 | 4.4583 | 7.7031 | 7.9629 | 8.1194 |
| (0.333, 0.167, 0.25) | 3.5460 | 3.7762 | 4.4570 | 7.7258 | 7.9354 | 8.1447 |
| (0.417, 0.083, −0.167) | 3.6572 | 3.7449 | 4.4563 | 7.7735 | 8.0007 | 8.1603 |
| (0.5, 0, 0.333) | 3.5923 | 3.7250 | 4.4560 | 7.8247 | 8.0036 | 8.1820 |
| (0.417, 0.25, −0.083) | 3.6557 | 3.7228 | 4.4552 | 7.8233 | 7.9798 | 8.1402 |
| (0, 0.083, 0.167) | 3.5961 | 3.7116 | 4.1588 | 7.5630 | 7.9970 | 8.0862 |
| (0.417, −0.083, −0.083) | 3.5982 | 3.7874 | 4.4551 | 7.6900 | 8.0881 | 8.0955 |
| (0.083, −0.167, −0.083) | 3.5916 | 3.7144 | 4.1647 | 7.5632 | 8.0227 | 8.0887 |
| (0.167, −0.083, −0.083) | 3.6053 | 3.7362 | 4.2069 | 7.5647 | 8.0358 | 8.0648 |
| (0.5, 0.167, 0.25) | 3.5244 | 3.7904 | 4.4532 | 7.7372 | 8.0360 | 8.1539 |
| (0.167, 0, 0) | 3.6308 | 3.7393 | 4.2171 | 7.5653 | 7.9924 | 8.0685 |
| (0.417, 0, −0.167) | 3.6111 | 3.7691 | 4.4526 | 7.7282 | 8.0339 | 8.1415 |
| (0.333, 0.083, 0.167) | 3.6170 | 3.7741 | 4.4519 | 7.6972 | 7.9870 | 8.1103 |
| (0.333, 0.083, 0.25) | 3.5888 | 3.7620 | 4.4516 | 7.7334 | 7.9639 | 8.1356 |
| (0.417, 0.167, −0.167) | 3.6776 | 3.7150 | 4.4516 | 7.8273 | 7.9748 | 8.1218 |
| (0, 0.5, 0.5) | 3.5915 | 3.8159 | 4.4500 | 7.7250 | 7.7696 | 8.0561 |
| (0.333, 0.167, 0.333) | 3.5271 | 3.7621 | 4.4487 | 7.7563 | 7.9206 | 8.1718 |
| (0, 0.083, −0.083) | 3.6232 | 3.7074 | 4.1220 | 7.5697 | 7.9485 | 8.0916 |
| (0.083, −0.167, −0.167) | 3.5814 | 3.7144 | 4.1889 | 7.5701 | 8.0635 | 8.0927 |
| (0.5, 0.167, −0.25) | 3.6727 | 3.6912 | 4.4467 | 7.8756 | 7.9571 | 8.0962 |
| (0, 0.167, 0.167) | 3.5827 | 3.7131 | 4.1924 | 7.5728 | 8.0158 | 8.0965 |
| (0.5, 0, 0.5) | 3.6369 | 3.6557 | 4.4448 | 7.8659 | 8.0012 | 8.2129 |
| (0.167, 0, −0.083) | 3.6210 | 3.7341 | 4.2119 | 7.5737 | 7.9973 | 8.0789 |
| (0.333, 0.083, 0.083) | 3.6395 | 3.7768 | 4.4441 | 7.6754 | 8.0113 | 8.0977 |
| (0.417, −0.167, −0.083) | 3.5587 | 3.7842 | 4.4436 | 7.7029 | 8.0726 | 8.1238 |
| (0.417, 0.083, −0.25) | 3.6267 | 3.7208 | 4.4428 | 7.8202 | 7.9798 | 8.1740 |
| (0.083, 0.417, 0.5) | 3.5924 | 3.8035 | 4.4416 | 7.7357 | 7.7812 | 8.0894 |
| (0.083, 0.5, 0.5) | 3.6097 | 3.8112 | 4.4406 | 7.7286 | 7.7887 | 8.0570 |
| (0.333, 0, 0.167) | 3.6482 | 3.7606 | 4.4394 | 7.7134 | 7.9899 | 8.1247 |
| (0.333, 0, 0.25) | 3.6255 | 3.7429 | 4.4392 | 7.7606 | 7.9724 | 8.1423 |
| (0, 0.417, 0.5) | 3.5925 | 3.8049 | 4.4389 | 7.7293 | 7.7836 | 8.0795 |
| (0.417, 0.25, −0.167) | 3.6635 | 3.6973 | 4.4376 | 7.8666 | 7.9574 | 8.0967 |
| (0.083, 0.083, −0.083) | 3.6249 | 3.7123 | 4.1543 | 7.5810 | 7.9521 | 8.0952 |
| (0.5, 0.167, 0.333) | 3.5432 | 3.7747 | 4.4368 | 7.7656 | 8.0103 | 8.1832 |
| (0, 0, 0.167) | 3.6068 | 3.7035 | 4.1479 | 7.5820 | 7.9626 | 8.0998 |
| (0.083, 0.083, 0.167) | 3.5952 | 3.7222 | 4.2099 | 7.5839 | 7.9728 | 8.0913 |
| (0.167, −0.167, −0.083) | 3.5844 | 3.7295 | 4.2205 | 7.5851 | 8.0436 | 8.1003 |
| (0.417, −0.25, −0.083) | 3.5402 | 3.7713 | 4.4330 | 7.7349 | 8.0570 | 8.1511 |
| (0.083, 0, −0.167) | 3.6035 | 3.7066 | 4.1621 | 7.5855 | 7.9762 | 8.1037 |
| (0.333, 0, 0.333) | 3.6012 | 3.7157 | 4.4318 | 7.8043 | 7.9699 | 8.1614 |
| (0.417, −0.167, −0.167) | 3.5407 | 3.7898 | 4.4316 | 7.7003 | 8.1006 | 8.1206 |
| (0.167, 0, 0.083) | 3.6297 | 3.7372 | 4.2410 | 7.5867 | 7.9739 | 8.0842 |
| (0.333, 0.333, 0.333) | 3.5915 | 3.7843 | 4.4312 | 7.7513 | 7.8712 | 8.1680 |
| (0.333, 0, 0.083) | 3.6531 | 3.7709 | 4.4305 | 7.6753 | 8.0170 | 8.1083 |
| (0.167, −0.167, −0.167) | 3.5725 | 3.7303 | 4.2317 | 7.5884 | 8.0947 | 8.1032 |
| (0.5, 0.167, −0.333) | 3.6597 | 3.6766 | 4.4285 | 7.8783 | 7.9495 | 8.1128 |
| (0, 0.417, −0.417) | 3.5953 | 3.7937 | 4.4283 | 7.7540 | 7.7950 | 8.0764 |
| (0.167, 0.333, 0.333) | 3.5488 | 3.7732 | 4.4279 | 7.7192 | 7.8071 | 8.1669 |
| (0.5, 0.25, −0.25) | 3.6674 | 3.6906 | 4.4259 | 7.8853 | 7.9389 | 8.0772 |
| (0.167, 0.333, 0.5) | 3.5889 | 3.7719 | 4.4248 | 7.7592 | 7.8160 | 8.1537 |
| (0.333, 0.167, −0.083) | 3.6615 | 3.7393 | 4.4247 | 7.7506 | 7.9785 | 8.1457 |
| (0.333, 0.25, −0.083) | 3.6442 | 3.7208 | 4.4238 | 7.8036 | 7.9639 | 8.1387 |
| (0.333, 0.167, 0.5) | 3.5758 | 3.7044 | 4.4228 | 7.8239 | 7.9244 | 8.1768 |
| (0.083, 0.167, 0.167) | 3.5724 | 3.7261 | 4.2458 | 7.5955 | 7.9718 | 8.1031 |
| (0.083, 0.417, −0.417) | 3.5985 | 3.7893 | 4.4220 | 7.7561 | 7.8115 | 8.0770 |
| (0.25, 0.167, 0.25) | 3.5477 | 3.7620 | 4.4198 | 7.6992 | 7.9094 | 8.1381 |
| (0.417, 0.25, −0.25) | 3.6695 | 3.6837 | 4.4192 | 7.8816 | 7.9359 | 8.0851 |
| (0.417, −0.25, −0.167) | 3.5387 | 3.7850 | 4.4183 | 7.7175 | 8.0831 | 8.1533 |
| (0.083, 0, 0.167) | 3.6128 | 3.7126 | 4.1923 | 7.6000 | 7.9542 | 8.1024 |
| (0.167, 0.5, 0.5) | 3.6525 | 3.7991 | 4.4162 | 7.7347 | 7.8369 | 8.0621 |
| (0.333, 0, 0) | 3.6364 | 3.7742 | 4.4158 | 7.6569 | 8.0410 | 8.0948 |
| (0.5, 0.167, 0.5) | 3.6124 | 3.7138 | 4.4158 | 7.8319 | 7.9640 | 8.1705 |
| (0.333, 0.083, −0.083) | 3.6517 | 3.7566 | 4.4158 | 7.6987 | 8.0050 | 8.1317 |
| (0.083, −0.25, −0.167) | 3.5807 | 3.7054 | 4.2286 | 7.6028 | 8.0670 | 8.1318 |
| (0.25, −0.083, −0.083) | 3.6014 | 3.7559 | 4.3003 | 7.6061 | 8.0592 | 8.0750 |
| (0.333, 0.167, −0.167) | 3.6546 | 3.7118 | 4.4116 | 7.7998 | 7.9619 | 8.1442 |
| (0.333, 0, 0.5) | 3.6269 | 3.6373 | 4.4107 | 7.8557 | 7.9738 | 8.1802 |
| (0, 0.167, 0.25) | 3.5733 | 3.7085 | 4.2408 | 7.6081 | 8.0072 | 8.1303 |
| (0, 0.333, 0.5) | 3.5895 | 3.7738 | 4.4100 | 7.7420 | 7.8181 | 8.1339 |
| (0.167, 0, −0.167) | 3.6003 | 3.7202 | 4.2255 | 7.6100 | 7.9922 | 8.1129 |
| (0.25, 0, 0) | 3.6280 | 3.7571 | 4.3233 | 7.6103 | 8.0131 | 8.0818 |
| (0.167, 0.083, −0.083) | 3.6283 | 3.7251 | 4.2351 | 7.6119 | 7.9641 | 8.1051 |
| (0.25, 0.167, 0.167) | 3.5733 | 3.7642 | 4.4056 | 7.6709 | 7.9398 | 8.1139 |
| (0.083, −0.25, −0.083) | 3.5765 | 3.6970 | 4.2086 | 7.6127 | 8.0256 | 8.1341 |
| (0.333, 0.167, −0.333) | 3.6249 | 3.6711 | 4.4033 | 7.8688 | 7.9273 | 8.1487 |
| (0, 0.083, 0.25) | 3.5765 | 3.6979 | 4.2119 | 7.6155 | 7.9939 | 8.1254 |
| (0.25, 0.083, 0.25) | 3.5852 | 3.7486 | 4.4023 | 7.7052 | 7.9408 | 8.1290 |
| (0.333, 0, −0.083) | 3.6175 | 3.7697 | 4.4016 | 7.6632 | 8.0395 | 8.1061 |
| (0.25, 0, −0.083) | 3.6193 | 3.7522 | 4.3111 | 7.6168 | 8.0176 | 8.0919 |
| (0.167, −0.25, −0.167) | 3.5742 | 3.7206 | 4.2557 | 7.6172 | 8.1025 | 8.1477 |
| (0.167, 0.083, 0.167) | 3.5964 | 3.7402 | 4.2972 | 7.6199 | 7.9594 | 8.0978 |
| (0.333, 0.333, 0.5) | 3.6707 | 3.7588 | 4.3981 | 7.7712 | 7.8823 | 8.1329 |
| (0.333, 0.333, −0.167) | 3.6352 | 3.6869 | 4.3979 | 7.8621 | 7.9455 | 8.1128 |
| (0.25, −0.167, −0.167) | 3.5626 | 3.7536 | 4.3005 | 7.6228 | 8.1026 | 8.1256 |
| (0.25, −0.167, −0.083) | 3.5774 | 3.7507 | 4.3011 | 7.6228 | 8.0595 | 8.1142 |
| (0.333, 0, −0.333) | 3.5686 | 3.7063 | 4.3934 | 7.7932 | 8.0033 | 8.1613 |
| (0.333, 0, −0.167) | 3.5912 | 3.7573 | 4.3925 | 7.6928 | 8.0240 | 8.1350 |
| (0, 0.083, −0.167) | 3.6135 | 3.6916 | 4.1611 | 7.6283 | 7.9328 | 8.1225 |
| (0.167, −0.25, −0.083) | 3.5686 | 3.7117 | 4.2478 | 7.6299 | 8.0470 | 8.1468 |
| (0.5, 0.333, 0.333) | 3.6365 | 3.7899 | 4.3881 | 7.7441 | 7.9742 | 8.1458 |
| (0.083, 0.167, 0.25) | 3.5545 | 3.7249 | 4.2909 | 7.6312 | 7.9494 | 8.1325 |
| (0.25, 0, 0.083) | 3.6356 | 3.7549 | 4.3447 | 7.6314 | 7.9906 | 8.0967 |
| (0.167, 0.167, 0.167) | 3.5596 | 3.7454 | 4.3275 | 7.6316 | 7.9436 | 8.1092 |
| (0.25, 0.083, 0.167) | 3.6075 | 3.7588 | 4.3864 | 7.6612 | 7.9635 | 8.1042 |
| (0.25, 0, 0.25) | 3.6146 | 3.7321 | 4.3845 | 7.7325 | 7.9506 | 8.1349 |
| (0.167, 0.167, 0.5) | 3.5509 | 3.6947 | 4.3841 | 7.8011 | 7.8889 | 8.1394 |
| (0.25, 0.083, 0.083) | 3.6228 | 3.7606 | 4.3651 | 7.6342 | 7.9849 | 8.0904 |
| (0.167, 0, 0.167) | 3.6223 | 3.7291 | 4.2766 | 7.6343 | 7.9544 | 8.1090 |
| (0.083, 0.083, −0.167) | 3.6128 | 3.6944 | 4.1816 | 7.6351 | 7.9403 | 8.1257 |
| (0.167, 0.167, 0.333) | 3.5370 | 3.7362 | 4.3830 | 7.7114 | 7.8873 | 8.1592 |
| (0.5, 0.333, −0.333) | 3.6913 | 3.7265 | 4.3821 | 7.8135 | 7.9355 | 8.0803 |
| (0.333, 0.333, −0.333) | 3.6803 | 3.7124 | 4.3814 | 7.8221 | 7.9173 | 8.0978 |
| (0.333, −0.167, −0.083) | 3.5694 | 3.7708 | 4.3811 | 7.6662 | 8.0704 | 8.1229 |
| (0.083, 0.083, 0.25) | 3.5727 | 3.7126 | 4.2594 | 7.6374 | 7.9605 | 8.1238 |
| (0.333, −0.25, −0.083) | 3.5490 | 3.7568 | 4.3786 | 7.7017 | 8.0643 | 8.1525 |
| (0.083, 0.167, −0.083) | 3.6195 | 3.6984 | 4.1959 | 7.6425 | 7.9327 | 8.1248 |
| (0.167, 0.333, −0.333) | 3.6098 | 3.7271 | 4.3749 | 7.8236 | 7.8781 | 8.1151 |
| (0.333, −0.167, −0.167) | 3.5526 | 3.7755 | 4.3725 | 7.6643 | 8.1121 | 8.1252 |
| (0.333, 0.5, −0.167) | 3.6185 | 3.6938 | 4.3723 | 7.8103 | 7.9807 | 8.1759 |
| (0.25, −0.25, −0.167) | 3.5626 | 3.7454 | 4.3079 | 7.6472 | 8.1146 | 8.1588 |
| (0.25, 0.25, −0.083) | 3.6281 | 3.7130 | 4.3709 | 7.7765 | 7.9444 | 8.1392 |
| (0.083, 0, −0.25) | 3.5842 | 3.6834 | 4.2069 | 7.6478 | 7.9760 | 8.1449 |
| (0, 0, 0.25) | 3.5857 | 3.6845 | 4.2025 | 7.6482 | 7.9599 | 8.1373 |
| (0.25, 0, −0.167) | 3.5967 | 3.7393 | 4.3111 | 7.6493 | 8.0091 | 8.1248 |
| (0, 0.333, −0.333) | 3.6085 | 3.7380 | 4.3681 | 7.8185 | 7.8491 | 8.1288 |
| (0.167, 0.5, −0.333) | 3.6622 | 3.7497 | 4.3679 | 7.7399 | 7.9273 | 8.1201 |
| (0.25, 0, 0.167) | 3.6345 | 3.7466 | 4.3677 | 7.6756 | 7.9666 | 8.1169 |
| (0.333, −0.25, −0.167) | 3.5510 | 3.7692 | 4.3670 | 7.6843 | 8.1113 | 8.1551 |
| (0, 0.333, 0.333) | 3.5980 | 3.7488 | 4.3666 | 7.6755 | 7.8871 | 8.1693 |
| (0.333, −0.333, −0.167) | 3.5673 | 3.7510 | 4.3647 | 7.7204 | 8.0776 | 8.1860 |
| (0.25, 0.083, −0.083) | 3.6344 | 3.7415 | 4.3316 | 7.6547 | 7.9824 | 8.1181 |
| (0.5, 0.333, 0.5) | 3.7059 | 3.7630 | 4.3608 | 7.7578 | 7.9421 | 8.1000 |
| (0.333, 0.5, 0.5) | 3.7373 | 3.7743 | 4.3593 | 7.7296 | 7.9266 | 8.0698 |
| (0.167, 0.167, 0.25) | 3.5440 | 3.7445 | 4.3591 | 7.6649 | 7.9137 | 8.1350 |
| (0.167, 0.083, −0.167) | 3.6138 | 3.7060 | 4.2466 | 7.6612 | 7.9534 | 8.1337 |
| (0, 0.167, 0.333) | 3.5690 | 3.7013 | 4.2905 | 7.6620 | 7.9783 | 8.1666 |
| (0.25, −0.25, −0.083) | 3.5587 | 3.7348 | 4.3115 | 7.6627 | 8.0602 | 8.1536 |
| (0.167, −0.333, −0.167) | 3.5898 | 3.7011 | 4.2859 | 7.6650 | 8.0887 | 8.1784 |

BoltzTraP2 returned 4.4973 eV for the valence band's top and 7.5209 eV for the conduction band's bottom. Their difference is a gap of 3.024 eV, against 3.016 eV in the run that relaxed the cell, which had rVV10 and other settings. A semilocal gap is too narrow, and a hybrid functional widens it by mixing in exact exchange. In separate runs in our DFT code, the dielectric-dependent hybrid of r²SCAN made this state's gap 1.498 eV wider than r²SCAN did, so for transport the two sides were moved that much further apart. That matters only for carriers that heat excites across it, and leaves the masses as they are.

A series can swing between its points, so 40 further k-points beside the edges were calculated and kept out of the fit:

| k | V1 calculated | V1 fitted | C1 calculated | C1 fitted |
| --- | --- | --- | --- | --- |
| (0.007, 0.012, −0.005) | 4.0921 | 4.0920 | 7.5216 | 7.5215 |
| (−0.019, 0.009, 0.026) | 4.0941 | 4.0941 | 7.5223 | 7.5223 |
| (0.047, −0.032, 0.016) | 4.1053 | 4.1053 | 7.5286 | 7.5286 |
| (−0.038, −0.059, 0.068) | 4.1166 | 4.1166 | 7.5519 | 7.5519 |
| (0.007, 0.012, 0.162) | 4.1467 | 4.1467 | 7.5751 | 7.5752 |
| (−0.019, 0.009, 0.193) | 4.1615 | 4.1615 | 7.5957 | 7.5957 |
| (0.047, −0.032, 0.183) | 4.1770 | 4.1770 | 7.6164 | 7.6161 |
| (−0.038, −0.059, 0.235) | 4.1969 | 4.1969 | 7.6692 | 7.6687 |
| (0.007, 0.178, 0.162) | 4.1991 | 4.1990 | 7.5764 | 7.5765 |
| (−0.019, 0.175, 0.193) | 4.2050 | 4.2049 | 7.5807 | 7.5808 |
| (0.047, 0.135, 0.183) | 4.2108 | 4.2108 | 7.5827 | 7.5826 |
| (−0.038, 0.108, 0.235) | 4.2006 | 4.2005 | 7.5966 | 7.5964 |
| (0.174, 0.012, −0.005) | 4.2276 | 4.2276 | 7.5698 | 7.5699 |
| (0.148, 0.009, 0.026) | 4.2011 | 4.2010 | 7.5602 | 7.5602 |
| (0.214, −0.032, 0.016) | 4.2754 | 4.2754 | 7.5925 | 7.5925 |
| (0.129, −0.059, 0.068) | 4.1868 | 4.1868 | 7.5770 | 7.5770 |
| (0.174, −0.155, −0.171) | 4.2358 | 4.2357 | 7.5899 | 7.5899 |
| (0.148, −0.158, −0.141) | 4.2104 | 4.2104 | 7.5761 | 7.5760 |
| (0.214, −0.198, −0.15) | 4.2721 | 4.2720 | 7.6127 | 7.6127 |
| (0.129, −0.226, −0.099) | 4.2157 | 4.2157 | 7.6006 | 7.6005 |
| (0.341, 0.178, 0.162) | 4.4614 | 4.4614 | 7.7069 | 7.7069 |
| (0.315, 0.175, 0.193) | 4.4511 | 4.4511 | 7.7042 | 7.7044 |
| (0.381, 0.135, 0.183) | 4.4740 | 4.4739 | 7.7157 | 7.7156 |
| (0.295, 0.108, 0.235) | 4.4359 | 4.4359 | 7.7104 | 7.7105 |
| (−0.493, 0.012, −0.005) | 4.4971 | 4.4971 | 7.7060 | 7.7062 |
| (0.481, 0.009, 0.026) | 4.4968 | 4.4967 | 7.7060 | 7.7061 |
| (−0.453, −0.032, 0.016) | 4.4911 | 4.4910 | 7.7053 | 7.7052 |
| (0.462, −0.059, 0.068) | 4.4894 | 4.4894 | 7.7263 | 7.7264 |
| (−0.493, 0.012, 0.162) | 4.4820 | 4.4821 | 7.7379 | 7.7379 |
| (0.481, 0.009, 0.193) | 4.4810 | 4.4810 | 7.7536 | 7.7538 |
| (−0.453, −0.032, 0.183) | 4.4678 | 4.4678 | 7.7612 | 7.7610 |
| (0.462, −0.059, 0.235) | 4.4687 | 4.4686 | 7.8079 | 7.8079 |
| (−0.493, 0.178, 0.162) | 4.4652 | 4.4651 | 7.7208 | 7.7207 |
| (0.481, 0.175, 0.193) | 4.4676 | 4.4676 | 7.7267 | 7.7267 |
| (−0.453, 0.135, 0.183) | 4.4532 | 4.4532 | 7.7129 | 7.7130 |
| (0.462, 0.108, 0.235) | 4.4730 | 4.4730 | 7.7423 | 7.7425 |
| (−0.493, 0.178, −0.171) | 4.4618 | 4.4619 | 7.8475 | 7.8474 |
| (0.481, 0.175, −0.141) | 4.4682 | 4.4682 | 7.8269 | 7.8271 |
| (−0.453, 0.135, −0.15) | 4.4696 | 4.4696 | 7.8057 | 7.8057 |
| (0.462, 0.108, −0.099) | 4.4822 | 4.4821 | 7.7616 | 7.7616 |

Over all the bands, weighted by how near each level is to its edge, the root mean square miss is 0.2 meV. The series doesn't overshoot the calculated edges.

### Valleys and band edges

A valley is a minimum of a band's distance from the gap. Minima with a barrier of under 15 meV between them count as one valley, which is placed at a point of symmetry if it holds one, and its depth is that of its lowest point. These lie within 0.3 eV of their edge. Copies are those that symmetry makes, less any that are joined in that way, and more copies or bands hold more carriers at the same energy.

| Carriers | k | Depth (eV) | Copies | Bands |
| --- | --- | --- | --- | --- |
| holes | (0.5, 0, 0) | 0.000 | 1 | 1 |
| electrons | (0, 0, 0) | 0.000 | 1 | 1 |
| electrons | (0, 0.5, 0.5) | 0.249 | 1 | 1 |

The highest valence band is 0.41 eV wide among the calculated points, and the lowest conduction band 0.36 eV.

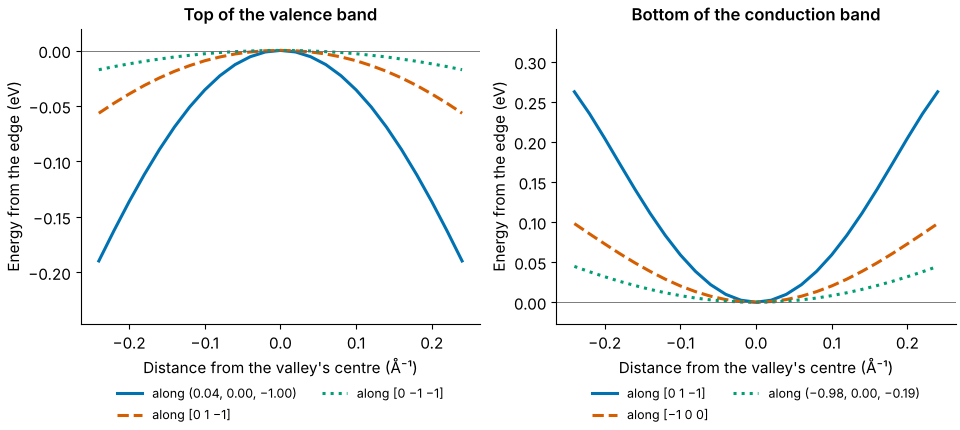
The interpolated bands of Ba4SnW3O14 (S5) near each edge, in r²SCAN, along the three principal axes of that side's conductivity. Thick lines are the band at the edge, and thin ones any of the next three that come into view. The two panels have their own scales.

The band at the holes' edge, in eV from that edge, through k = (0.5, 0, 0):

| Distance (Å⁻¹) | Along (0.04, 0.00, −1.00) | Along [0 1 −1] | Along [0 −1 −1] |
| --- | --- | --- | --- |
| −0.24 | −0.1897 | −0.0565 | −0.0173 |
| −0.22 | −0.1624 | −0.0475 | −0.0145 |
| −0.20 | −0.1363 | −0.0392 | −0.0120 |
| −0.18 | −0.1119 | −0.0315 | −0.0097 |
| −0.16 | −0.0893 | −0.0247 | −0.0077 |
| −0.14 | −0.0689 | −0.0187 | −0.0058 |
| −0.12 | −0.0509 | −0.0136 | −0.0043 |
| −0.10 | −0.0355 | −0.0092 | −0.0029 |
| −0.08 | −0.0227 | −0.0058 | −0.0018 |
| −0.06 | −0.0127 | −0.0031 | −0.0010 |
| −0.04 | −0.0056 | −0.0013 | −0.0004 |
| −0.02 | −0.0013 | −0.0002 | 0.0000 |
| 0.00 | 0.0001 | 0.0001 | 0.0001 |
| 0.02 | −0.0013 | −0.0002 | 0.0000 |
| 0.04 | −0.0056 | −0.0013 | −0.0004 |
| 0.06 | −0.0127 | −0.0031 | −0.0010 |
| 0.08 | −0.0227 | −0.0058 | −0.0018 |
| 0.10 | −0.0355 | −0.0092 | −0.0029 |
| 0.12 | −0.0509 | −0.0136 | −0.0043 |
| 0.14 | −0.0689 | −0.0187 | −0.0058 |
| 0.16 | −0.0893 | −0.0247 | −0.0077 |
| 0.18 | −0.1119 | −0.0315 | −0.0097 |
| 0.20 | −0.1363 | −0.0392 | −0.0120 |
| 0.22 | −0.1624 | −0.0475 | −0.0145 |
| 0.24 | −0.1897 | −0.0565 | −0.0173 |

Its rise is its mean move away from the gap at ±0.04 Å⁻¹, and a parabola has m/mₑ = 3.81 eV Å² × k² over that rise. These masses are the fitted series' at this one point, and the next section's average over all the warm carriers.

| Along | Rise (meV) | Mass (mₑ) |
| --- | --- | --- |
| (0.04, 0.00, −1.00) | 5.70 | 1.1 |
| [0 1 −1] | 1.40 | 4.4 |
| [0 −1 −1] | 0.50 | 12 |

The band at the electrons' edge, in eV from that edge, through k = (0, 0, 0):

| Distance (Å⁻¹) | Along [0 1 −1] | Along [−1 0 0] | Along (−0.98, 0.00, −0.19) |
| --- | --- | --- | --- |
| −0.24 | 0.2626 | 0.0981 | 0.0447 |
| −0.22 | 0.2352 | 0.0853 | 0.0380 |
| −0.20 | 0.2046 | 0.0728 | 0.0318 |
| −0.18 | 0.1726 | 0.0606 | 0.0260 |
| −0.16 | 0.1410 | 0.0491 | 0.0208 |
| −0.14 | 0.1110 | 0.0385 | 0.0160 |
| −0.12 | 0.0835 | 0.0288 | 0.0118 |
| −0.10 | 0.0591 | 0.0203 | 0.0082 |
| −0.08 | 0.0385 | 0.0132 | 0.0052 |
| −0.06 | 0.0219 | 0.0075 | 0.0029 |
| −0.04 | 0.0098 | 0.0033 | 0.0013 |
| −0.02 | 0.0025 | 0.0008 | 0.0003 |
| 0.00 | 0.0000 | 0.0000 | 0.0000 |
| 0.02 | 0.0025 | 0.0008 | 0.0003 |
| 0.04 | 0.0098 | 0.0033 | 0.0013 |
| 0.06 | 0.0219 | 0.0075 | 0.0029 |
| 0.08 | 0.0385 | 0.0132 | 0.0052 |
| 0.10 | 0.0591 | 0.0203 | 0.0082 |
| 0.12 | 0.0835 | 0.0288 | 0.0118 |
| 0.14 | 0.1110 | 0.0385 | 0.0160 |
| 0.16 | 0.1410 | 0.0491 | 0.0208 |
| 0.18 | 0.1726 | 0.0606 | 0.0260 |
| 0.20 | 0.2046 | 0.0728 | 0.0318 |
| 0.22 | 0.2352 | 0.0853 | 0.0380 |
| 0.24 | 0.2626 | 0.0981 | 0.0447 |

Its rises and masses are found in the same way.

| Along | Rise (meV) | Mass (mₑ) |
| --- | --- | --- |
| [0 1 −1] | 9.80 | 0.62 |
| [−1 0 0] | 3.30 | 1.8 |
| (−0.98, 0.00, −0.19) | 1.30 | 4.7 |

### Effective masses

The mass that counts for conduction averages over every valley and band that the carriers occupy. With one time τ between collisions, σ = ne²τ/m, so the calculated σ/τ and n give the tensor 1/m without any knowledge of τ.

For holes at 300 K, BoltzTraP2 returned these densities and conductivities, with σ/τ in 10¹⁶ S/(m s):

| Fermi level into the band (eV) | Holes per cm³ | xx | xy | xz | yy | yz | zz |
| --- | --- | --- | --- | --- | --- | --- | --- |
| −0.260 | 1.23×10¹⁶ | 0.0020 | 0.0000 | −0.0008 | 0.0060 | 0.0000 | 0.0191 |
| −0.240 | 2.68×10¹⁶ | 0.0044 | 0.0000 | −0.0017 | 0.0130 | 0.0000 | 0.0415 |
| −0.220 | 5.80×10¹⁶ | 0.0095 | 0.0000 | −0.0036 | 0.0281 | 0.0000 | 0.0900 |
| −0.200 | 1.26×10¹⁷ | 0.0206 | 0.0000 | −0.0078 | 0.0609 | 0.0000 | 0.1950 |
| −0.180 | 2.73×10¹⁷ | 0.0447 | 0.0000 | −0.0168 | 0.1320 | 0.0000 | 0.4226 |
| −0.160 | 5.91×10¹⁷ | 0.0968 | 0.0000 | −0.0364 | 0.2859 | 0.0000 | 0.9156 |
| −0.140 | 1.28×10¹⁸ | 0.2097 | 0.0000 | −0.0788 | 0.6193 | 0.0000 | 1.9830 |
| −0.120 | 2.77×10¹⁸ | 0.4537 | 0.0000 | −0.1704 | 1.3400 | 0.0000 | 4.2902 |
| −0.100 | 5.98×10¹⁸ | 0.9798 | 0.0000 | −0.3671 | 2.8935 | 0.0000 | 9.2609 |
| −0.080 | 1.29×10¹⁹ | 2.1073 | 0.0000 | −0.7854 | 6.2212 | 0.0000 | 19.8964 |
| −0.060 | 2.75×10¹⁹ | 4.4924 | 0.0000 | −1.6556 | 13.2557 | 0.0000 | 42.3259 |
| −0.040 | 5.80×10¹⁹ | 9.4108 | 0.0000 | −3.3869 | 27.7384 | 0.0000 | 88.2789 |

Between those rows, the 1.0×10¹⁷ holes per cm³ of a net doping of 10¹⁷ have this σ/τ, in the same unit:

```
    0.016394     0.000000    -0.006170
    0.000000     0.048423     0.000000
   -0.006170     0.000000     0.155082
```

Dividing by ne²/mₑ = 0.2818, also in that unit, gives 1/m in 1/mₑ:

```
    0.05818     0.00000    -0.02190
    0.00000     0.17184     0.00000
   -0.02190     0.00000     0.55034
```

Its principal masses are 1.8 along (−0.04, 0.00, 1.00), 5.8 along [0 −1 1] and 17 along [0 1 1]. The conductivity mass of grains side by side is their harmonic mean, 3.84 mₑ. The Fermi level lies 0.206 eV from the edge, inside the gap, where one parabolic band of free electrons would hold 8.71×10¹⁵ per cm³. The density-of-states mass is therefore (1.00×10¹⁷/8.71×10¹⁵)^(2/3) = 5.09 mₑ.

With four different tenths of the k-points left out of the fit, though never the two at the edges, the conductivity mass is 3.848, 3.847, 3.848 and 3.845. Its largest change, 0.0041 mₑ, is taken as the error from the sampling.

For electrons at 300 K, BoltzTraP2 returned these densities and conductivities, with σ/τ in 10¹⁶ S/(m s):

| Fermi level into the band (eV) | Electrons per cm³ | xx | xy | xz | yy | yz | zz |
| --- | --- | --- | --- | --- | --- | --- | --- |
| −0.220 | 1.31×10¹⁶ | 0.0068 | 0.0000 | −0.0018 | 0.0531 | 0.0000 | 0.0159 |
| −0.200 | 2.84×10¹⁶ | 0.0147 | 0.0000 | −0.0040 | 0.1151 | 0.0000 | 0.0345 |
| −0.180 | 6.16×10¹⁶ | 0.0318 | 0.0000 | −0.0086 | 0.2495 | 0.0000 | 0.0748 |
| −0.160 | 1.34×10¹⁷ | 0.0688 | 0.0000 | −0.0187 | 0.5407 | 0.0000 | 0.1621 |
| −0.140 | 2.89×10¹⁷ | 0.1491 | 0.0000 | −0.0405 | 1.1711 | 0.0000 | 0.3511 |
| −0.120 | 6.26×10¹⁷ | 0.3225 | 0.0000 | −0.0875 | 2.5339 | 0.0000 | 0.7597 |
| −0.100 | 1.35×10¹⁸ | 0.6963 | 0.0000 | −0.1890 | 5.4713 | 0.0000 | 1.6398 |
| −0.080 | 2.91×10¹⁸ | 1.4959 | 0.0000 | −0.4062 | 11.7616 | 0.0000 | 3.5230 |
| −0.060 | 6.20×10¹⁸ | 3.1823 | 0.0000 | −0.8649 | 25.0514 | 0.0000 | 7.4943 |
| −0.040 | 1.30×10¹⁹ | 6.6375 | 0.0000 | −1.8074 | 52.3837 | 0.0000 | 15.6303 |
| −0.020 | 2.64×10¹⁹ | 13.3488 | 0.0000 | −3.6482 | 105.8760 | 0.0000 | 31.4293 |
| 0.000 | 5.09×10¹⁹ | 25.3025 | 0.0000 | −6.9606 | 202.5440 | 0.0000 | 59.5565 |
| +0.020 | 9.17×10¹⁹ | 44.2501 | 0.0000 | −12.2965 | 359.7510 | 0.0000 | 104.0990 |

Between those rows, the 1.0×10¹⁷ electrons per cm³ of a net doping of 10¹⁷ have this σ/τ, in the same unit:

```
    0.0515     0.0000    -0.0140
    0.0000     0.4048     0.0000
   -0.0140     0.0000     0.1214
```

Dividing by ne²/mₑ = 0.2818, also in that unit, gives 1/m in 1/mₑ:

```
    0.183     0.000    -0.050
    0.000     1.436     0.000
   -0.050     0.000     0.431
```

Its principal masses are 0.70 along [0 −1 1], 2.3 along [1 0 0] and 5.8 along (0.98, 0.00, 0.19). The conductivity mass of grains side by side is their harmonic mean, 1.46 mₑ. The Fermi level lies 0.167 eV from the edge, inside the gap, where one parabolic band of free electrons would hold 3.85×10¹⁶ per cm³. The density-of-states mass is therefore (1.00×10¹⁷/3.85×10¹⁶)^(2/3) = 1.89 mₑ.

With four different tenths of the k-points left out of the fit, though never the two at the edges, the conductivity mass is 1.464, 1.464, 1.463 and 1.466. Its largest change, 0.0029 mₑ, is taken as the error from the sampling. BoltzTraP2's four fits and sums, for both carriers, took 21 s on 4 CPUs (AMD EPYC).

Hotter carriers reach further from the edge, where a band is no longer a parabola and other valleys begin:

| Carriers | T (K) | Lightest | Middle | Heaviest | Conductivity mass | Density-of-states mass |
| --- | --- | --- | --- | --- | --- | --- |
| holes | 300 | 1.81 | 5.82 | 17.5 | 3.84 | 5.09 |
| holes | 600 | 2.70 | 7.85 | 22.5 | 5.53 | 5.39 |
| holes | 900 | 3.54 | 9.82 | 27.2 | 7.13 | 5.06 |
| electrons | 300 | 0.696 | 2.27 | 5.77 | 1.46 | 1.89 |
| electrons | 600 | 0.882 | 3.57 | 8.96 | 1.97 | 2.23 |
| electrons | 900 | 1.21 | 5.66 | 13.5 | 2.79 | 2.60 |

### The undoped crystal

A band holds carriers as N = 2(m kT/2πħ²)^(3/2) levels at its edge would, with m the density-of-states mass above. Heat then excites nᵢ = √(N_c N_v) exp(−E_g/2kT) of each kind. The gap is 3.024 + 1.498 = 4.522 eV, with the correction from the dielectric-dependent hybrid of r²SCAN, and is kept at its value for atoms at rest. Hybrids differ in how much exact exchange they mix in, and so in the gap. In the calculation of this polymorph's optics, HSE06 widens it by 3.726 − 3.016 = 0.710 eV. That would multiply nᵢ at 300 K by exp((1.498 − 0.710) eV/2kT), which is about 4.2×10⁶, and shows how uncertain nᵢ is.

| T (K) | N_c (per cm³) | N_v (per cm³) | E_g/2kT | nᵢ (per cm³) | Fermi level above the valence top (eV) |
| --- | --- | --- | --- | --- | --- |
| 300 | 6.52×10¹⁹ | 2.88×10²⁰ | 87.45 | 1.43×10⁻¹⁸ | 2.280 |
| 600 | 2.37×10²⁰ | 8.89×10²⁰ | 43.73 | 47.0 | 2.295 |
| 900 | 5.46×10²⁰ | 1.48×10²¹ | 29.15 | 1.97×10⁸ | 2.300 |

### The Hall effect

With one kind of carrier alone, a Hall measurement gives n/r in place of the carriers' density n. With one time between collisions, the factor r is 1 for a single parabolic band, and departs from it where bands are warped or where light and heavy carriers conduct together. The sums were taken on a mesh of 75×75×75. For each carrier, S is the sum of v²(−∂f/∂E) along an axis, in 1/mₑ, and A is that of the slopes times the band's curvature in the plane of two axes, in 1/mₑ². For a field along axis 3, r₃ = A₁₂/(S₁S₂), and likewise for the others. None is given where the carriers would have to move along an axis with a mass over 3, since they would hop. A time that changes with energy would raise r. The fit and these sums took 5 s on 16 CPUs (AMD EPYC).

For electrons, axes 1, 2 and 3 lie along [0 1 −1], [1 0 0] and (0.98, 0.00, 0.19).

| T (K) | Per cm³ | S₁ | S₂ | S₃ | A₂₃ | A₁₃ | A₁₂ | r₃ |
| --- | --- | --- | --- | --- | --- | --- | --- | --- |
| 300 | 10¹⁷ | 1.436 | 0.4402 | 0.1733 | 0.07913 | 0.2536 | 0.6421 | 1.02 |
| 300 | 10¹⁹ | 1.431 | 0.4371 | 0.1720 | 0.07806 | 0.2509 | 0.6354 | 1.02 |
| 300 | 10²⁰ | 1.389 | 0.4098 | 0.1609 | 0.06913 | 0.2286 | 0.5797 | 1.02 |
| 600 | 10¹⁷ | 1.134 | 0.2805 | 0.1117 | 0.04194 | 0.1474 | 0.3689 | 1.16 |
| 600 | 10¹⁹ | 1.130 | 0.2787 | 0.1110 | 0.04152 | 0.1462 | 0.3658 | 1.16 |
| 600 | 10²⁰ | 1.100 | 0.2628 | 0.1048 | 0.03791 | 0.1358 | 0.3389 | 1.17 |
| 900 | 10¹⁷ | 0.8241 | 0.1766 | 0.07414 | 0.02290 | 0.08397 | 0.2061 | 1.42 |
| 900 | 10¹⁹ | 0.8219 | 0.1757 | 0.07384 | 0.02274 | 0.08347 | 0.2048 | 1.42 |
| 900 | 10²⁰ | 0.8030 | 0.1686 | 0.07122 | 0.02138 | 0.07907 | 0.1935 | 1.43 |

### Limits

A mass's error bar is its largest change when a tenth of the k-points is left out of the fit. That covers the sampling alone, and not the functional or the model. Along (0.98, 0.00, 0.19) the electrons' mass is over 3, so their motion that way would be by hopping, and band transport's values along it aren't to be believed. Spin–orbit coupling is left out of S5, though heavy elements make up much of a band edge in the run that relaxed the cell, so that side's mass is uncertain. No Boltzmann mobility is given for holes. The holes' conductivity mass is over 3 electron masses, so they would go only about an atomic spacing between collisions, and band transport doesn't describe them. No Boltzmann mobility is given for electrons. It would need the static permittivity and the elastic constants of this cell from DFT. Whether the crystal can be doped is a question for its defects.
